# Simulated properties of Rb2Sr2AsN, polymorph S2

The nominal charges in Rb2Sr2AsN are Rb +1, Sr +2, As -3 and N -3. A structure search gave the polymorphs and their orderings their names. “The learned potential” is the interatomic potential of that search. Our DFT code, like VASP, is a plane-wave DFT code. These logs supplement a report on the compound, whose other calculations supply the inputs that aren't derived here.

S2, an ordered state, as relaxed in r²SCAN+rVV10 with no U, in fractional coordinates:
P21; a 12.715, b 5.207, c 24.560, α 90.0, β 95.2, γ 90.0
Rb 2a 0.199 0.013 0.119
Rb 2a 0.406 0.513 0.022
Rb 2a 0.301 0.013 0.879
Rb 2a 0.098 0.513 0.980
Rb 2a 0.260 0.514 0.618
Rb 2a 0.597 0.014 0.513
Rb 2a 0.221 0.513 0.366
Rb 2a 0.089 0.014 0.470
Sr 2a 0.369 0.514 0.770
Sr 2a 0.130 0.513 0.225
Sr 2a 0.056 0.514 0.821
Sr 2a 0.448 0.513 0.182
Sr 2a 0.300 0.013 0.269
Sr 2a 0.200 0.014 0.728
Sr 2a 0.984 0.014 0.318
Sr 2a 0.517 0.014 0.677
As 2a 0.988 0.513 0.107
As 2a 0.508 0.514 0.891
As 2a 0.054 0.014 0.609
As 2a 0.423 0.014 0.393
N 2a 0.106 0.013 0.245
N 2a 0.394 0.013 0.749
N 2a 0.176 0.514 0.748
N 2a 0.322 0.514 0.252
Rb has 3 or 4 As/N at 3.18–4.06 Å (uncounted ones from 4.11); Sr has 4 As/N at 2.46–3.32 Å.
By those neighbours, the Rb polyhedra share corners and edges with one another and form sheets; the Sr polyhedra share corners and edges with one another and form sheets. All the bonds between cations and anions together form a three-dimensional network.

A calculation below may use another cell or other axes, or relax the structure again.

## Charges and bonding of Rb2Sr2AsN in polymorph S2

It is one ordered structure, in space group P21/m.

Bader's analysis divides space at the surfaces across which the electron density has no gradient, so that each nucleus has a basin. The basins were found in the density of all electrons, rebuilt from the projector-augmented waves, with the weights of Yu and Trinkle in critic2. The smooth valence density was then added up in them, since a grid can't resolve the cusps at the nuclei.

The cell has 48 atoms, and these vectors in Å, which fix the axes x, y and z and all fractional coordinates: a₁ = (5.2069, 0.0000, -0.0005); a₂ = (0.0005, 12.7152, -0.0284); a₃ = (0.0040, 2.2669, 24.4553). The density is that of r²SCAN+rVV10 in VASP at 600 eV, on a 5×2×1 mesh of k-points, and is tabulated on a grid of 80×192×360 points.

```
       N       E                     dE             d eps       ncg     rms          rms(c)
DAV:   1    -0.785258781163E+03   -0.78526E+03   -0.14255E+01  3744   0.106E+01    0.563E+01
DAV:   2    -0.785015605461E+03    0.24318E+00   -0.91515E-01  4856   0.302E+00    0.301E+01
DAV:   3    -0.785021523947E+03   -0.59185E-02   -0.52643E-01  5248   0.150E+00    0.127E+01
DAV:   4    -0.785038033079E+03   -0.16509E-01   -0.78975E-02  6056   0.609E-01    0.182E+01
DAV:   5    -0.785017269774E+03    0.20763E-01   -0.11082E-01  4688   0.746E-01    0.112E+01
DAV:   6    -0.785016520927E+03    0.74885E-03   -0.12906E-02  4712   0.261E-01    0.759E+00
DAV:   7    -0.785016449852E+03    0.71075E-04   -0.18754E-03  5816   0.113E-01    0.658E+00
DAV:   8    -0.785016153218E+03    0.29663E-03   -0.78904E-04  4728   0.642E-02    0.461E+00
DAV:   9    -0.785015728363E+03    0.42485E-03   -0.13697E-03  4464   0.779E-02    0.309E+00
DAV:  10    -0.785015558284E+03    0.17008E-03   -0.54711E-04  3976   0.476E-02    0.175E+00
DAV:  11    -0.785015518606E+03    0.39678E-04   -0.71608E-05  3048   0.238E-02    0.136E+00
DAV:  12    -0.785015479003E+03    0.39603E-04   -0.12707E-04  3376   0.283E-02    0.535E-01
DAV:  13    -0.785015457175E+03    0.21829E-04   -0.46332E-05  2568   0.224E-02    0.204E-01
DAV:  14    -0.785015454382E+03    0.27924E-05   -0.14924E-05  2040   0.153E-02
   1 F= -.78501545E+03 E0= -.78501545E+03  d E =-.145828E-07
```

This is critic2's table, with the atoms in order of atomic number. Volumes are in bohr³, each of 0.14818 Å³. The last column has the valence electrons in each basin, and the columns cp, ncp and mult, which label the sites, aren't used. Nor are Pop and Lap, the sums of the whole density and its Laplacian, which the cusps spoil.

```
* Integrated atomic properties
# Integrable properties 1 to 4
# Id   cp   ncp   Name  Z   mult     Volume            Pop             Lap          electrons
  1    1    1      N    7   --   1.68808606E+02  9.01330341E+00 -1.22531095E+00  6.99003712E+00
  2    2    2      N    7   --   1.78161752E+02  8.98805079E+00 -3.42860204E+00  7.00113800E+00
  3    3    3      N    7   --   1.72507928E+02  9.00708709E+00 -3.98958147E+00  6.99286668E+00
  4    4    4      N    7   --   1.68914895E+02  9.01295152E+00 -1.28722287E+00  6.99152206E+00
  5    5    5      N    7   --   1.78035392E+02  9.01457824E+00 -2.11689005E+00  7.00099640E+00
  6    6    6      N    7   --   1.68598049E+02  8.97236283E+00 -5.67845879E+00  6.98983091E+00
  7    7    7      N    7   --   1.69125004E+02  9.04976509E+00 -1.05061881E+00  6.99181148E+00
  8    8    8      N    7   --   1.72767157E+02  9.04155554E+00  5.40537862E-01  6.99304025E+00
  9    9    9      As   33  --   3.96832288E+02  3.36684357E+01  6.75235198E-02  1.69980054E+01
  10   10   10     As   33  --   4.01785563E+02  3.39104601E+01  3.11823224E-01  1.69996638E+01
  11   11   11     As   33  --   4.07487042E+02  3.55362657E+01  5.51634429E-01  1.70025791E+01
  12   12   12     As   33  --   4.23026236E+02  3.41878224E+01 -1.97210463E-01  1.70308302E+01
  13   13   13     As   33  --   4.01385390E+02  3.50891503E+01  7.39557782E-01  1.69994917E+01
  14   14   14     As   33  --   3.96687645E+02  3.44604285E+01 -1.84904143E+00  1.69978395E+01
  15   15   15     As   33  --   4.23224694E+02  3.35351201E+01 -2.53747782E-01  1.70310334E+01
  16   16   16     As   33  --   4.07357575E+02  3.36205577E+01 -4.26802712E-01  1.70024696E+01
  17   17   17     Rb   37  --   2.41158532E+02  3.70920434E+01 -1.82637533E-01  8.34229465E+00
  18   18   18     Rb   37  --   2.50884638E+02  3.57923612E+01 -1.53627776E-01  8.34326484E+00
  19   19   19     Rb   37  --   2.40369952E+02  3.47910850E+01  1.09095017E+00  8.34158280E+00
  20   20   20     Rb   37  --   2.49006144E+02  3.61814635E+01  1.84444845E-01  8.34435765E+00
  21   21   21     Rb   37  --   2.48547287E+02  3.52296656E+01  2.44553148E-01  8.32708802E+00
  22   22   22     Rb   37  --   2.44513667E+02  3.49642568E+01  1.72614440E-01  8.31993277E+00
  23   23   23     Rb   37  --   2.10040015E+02  3.84705097E+01  1.50245677E+00  8.34705462E+00
  24   24   24     Rb   37  --   2.40342538E+02  3.56655532E+01 -1.28299866E-03  8.34128033E+00
  25   25   25     Rb   37  --   2.44581301E+02  3.82449478E+01 -7.09538152E-02  8.31975950E+00
  26   26   26     Rb   37  --   2.49079709E+02  6.16882798E+01  2.67569765E-01  8.34418955E+00
  27   27   27     Rb   37  --   2.41113049E+02  3.55013256E+01  9.50720957E-02  8.34206515E+00
  28   28   28     Rb   37  --   2.50885420E+02  3.79841424E+01  1.15575830E+00  8.34313422E+00
  29   29   29     Rb   37  --   2.10060126E+02  3.54720478E+01  1.73529507E+00  8.34726833E+00
  30   30   30     Rb   37  --   2.56591967E+02  3.64747427E+01 -8.14606698E-01  8.32959104E+00
  31   31   31     Rb   37  --   2.48593316E+02  3.55444817E+01  2.57347339E-03  8.32726408E+00
  32   32   32     Rb   37  --   2.56637043E+02  3.49398290E+01 -1.37085387E-01  8.32974673E+00
  33   33   33     Sr   38  --   1.49762182E+02  3.89058864E+01  1.92843876E+00  8.64743799E+00
  34   34   34     Sr   38  --   1.46631162E+02  3.70894818E+01  1.01548725E+00  8.64718842E+00
  35   35   35     Sr   38  --   1.53252327E+02  3.50991072E+01 -1.86836861E-01  8.67930339E+00
  36   36   36     Sr   38  --   1.52631912E+02  3.54502513E+01  2.61017209E-01  8.68294373E+00
  37   37   37     Sr   38  --   1.46824282E+02  3.71095981E+01  7.26363559E-01  8.64992336E+00
  38   38   38     Sr   38  --   1.48649565E+02  4.81956468E+01  4.01006922E+00  8.64486880E+00
  39   39   39     Sr   38  --   1.48429488E+02  3.57912689E+01  3.08866904E-01  8.68358657E+00
  40   40   40     Sr   38  --   1.59597859E+02  3.54851652E+01  2.48751178E-01  8.66338239E+00
  41   41   41     Sr   38  --   1.46593092E+02  5.57386440E+01  6.29741028E+00  8.64721906E+00
  42   42   42     Sr   38  --   1.49683819E+02  4.14711751E+01  2.35957618E+00  8.64751873E+00
  43   43   43     Sr   38  --   1.52773703E+02  3.52412075E+01 -1.77566414E+00  8.68234070E+00
  44   44   44     Sr   38  --   1.53266944E+02  3.60781908E+01 -1.76685549E+00  8.67908349E+00
  45   45   45     Sr   38  --   1.48607650E+02  3.56731563E+01  2.83493311E-01  8.64488309E+00
  46   46   46     Sr   38  --   1.46868104E+02  3.73622193E+01  6.81647066E-01  8.64990230E+00
  47   47   47     Sr   38  --   1.59551400E+02  3.51047654E+01 -3.89215102E-01  8.66353545E+00
  48   48   48     Sr   38  --   1.48383986E+02  3.59906790E+01  1.98767360E-01  8.68386058E+00
------------------------------------------------------------------------------------------------
  Sum                            1.09286174E+04  1.56593107E+03 -6.75694500E-11  4.64000008E+02
```

critic2 took 25.1 s, reading the grids included, with 16 threads (Intel(R) Xeon(R) Processor).

The basins hold 464.000 of the cell's 464 valence electrons, and fill 1619.45 of its 1619.45 Å³. An atom's charge is the valence count that the calculation gives it, less the electrons N in its basin. Its radius is that of a sphere of the basin's volume.

| Site | Atoms | Fractional position | Valence | N | Charge (e) | Volume (Å³) | Radius (Å) |
| --- | --- | --- | --- | --- | --- | --- | --- |
| Rb1 | 2 | 0.513 0.808 0.869 | 9 | 8.342 | +0.658 | 35.73 | 2.04 |
| Rb2 | 2 | 0.013 0.601 0.772 | 9 | 8.343 | +0.657 | 37.18 | 2.07 |
| Rb3 | 2 | 0.513 0.706 0.629 | 9 | 8.341 | +0.659 | 35.62 | 2.04 |
| Rb4 | 2 | 0.013 0.908 0.730 | 9 | 8.344 | +0.656 | 36.90 | 2.07 |
| Rb5 | 2 | 0.014 0.746 0.368 | 9 | 8.327 | +0.673 | 36.83 | 2.06 |
| Rb6 | 2 | 0.514 0.409 0.263 | 9 | 8.320 | +0.680 | 36.24 | 2.05 |
| Rb7 | 2 | 0.013 0.786 0.116 | 9 | 8.347 | +0.653 | 31.13 | 1.95 |
| Rb8 | 2 | 0.514 0.917 0.220 | 9 | 8.330 | +0.670 | 38.03 | 2.09 |
| Sr1 | 2 | 0.014 0.637 0.520 | 10 | 8.647 | +1.353 | 22.19 | 1.74 |
| Sr2 | 2 | 0.013 0.877 0.975 | 10 | 8.647 | +1.353 | 21.73 | 1.73 |
| Sr3 | 2 | 0.014 0.951 0.571 | 10 | 8.679 | +1.321 | 22.71 | 1.76 |
| Sr4 | 2 | 0.013 0.558 0.932 | 10 | 8.683 | +1.317 | 22.63 | 1.75 |
| Sr5 | 2 | 0.513 0.707 0.019 | 10 | 8.650 | +1.350 | 21.76 | 1.73 |
| Sr6 | 2 | 0.514 0.807 0.478 | 10 | 8.645 | +1.355 | 22.02 | 1.74 |
| Sr7 | 2 | 0.514 0.022 0.068 | 10 | 8.684 | +1.316 | 21.99 | 1.74 |
| Sr8 | 2 | 0.514 0.489 0.427 | 10 | 8.663 | +1.337 | 23.65 | 1.78 |
| As1 | 2 | 0.013 0.018 0.857 | 15 | 16.998 | -1.998 | 58.79 | 2.41 |
| As2 | 2 | 0.014 0.498 0.641 | 15 | 17.000 | -2.000 | 59.51 | 2.42 |
| As3 | 2 | 0.514 0.952 0.359 | 15 | 17.003 | -2.003 | 60.37 | 2.43 |
| As4 | 2 | 0.514 0.583 0.143 | 15 | 17.031 | -2.031 | 62.70 | 2.46 |
| N1 | 2 | 0.513 0.900 0.995 | 5 | 6.990 | -1.990 | 25.00 | 1.81 |
| N2 | 2 | 0.513 0.612 0.499 | 5 | 7.001 | -2.001 | 26.39 | 1.85 |
| N3 | 2 | 0.014 0.830 0.498 | 5 | 6.993 | -1.993 | 25.58 | 1.83 |
| N4 | 2 | 0.014 0.684 0.002 | 5 | 6.992 | -1.992 | 25.05 | 1.82 |

For an error bar the charges were found again in r²SCAN with lighter settings: 500 eV, a 2×1×1 mesh, a grid of 64×150×300 points and no rVV10.

```
* Integrated atomic properties
# Integrable properties 1 to 4
# Id   cp   ncp   Name  Z   mult     Volume            Pop             Lap          electrons
  1    1    1      N    7   --   1.68322399E+02  8.99694194E+00 -1.19266958E+00  6.98765931E+00
  2    2    2      N    7   --   1.77495193E+02  9.04295720E+00 -8.02200952E-01  6.99925538E+00
  3    3    3      N    7   --   1.71926991E+02  8.95423100E+00 -5.82900155E-01  6.98987548E+00
  4    4    4      N    7   --   1.68300676E+02  8.94853089E+00  1.87516120E-01  6.98825576E+00
  5    5    5      N    7   --   1.77374474E+02  9.05371914E+00 -3.14641384E-01  6.99894333E+00
  6    6    6      N    7   --   1.68102915E+02  8.98942908E+00 -1.35292975E+00  6.98742914E+00
  7    7    7      N    7   --   1.68508757E+02  8.97618024E+00 -1.88662023E-01  6.98856277E+00
  8    8    8      N    7   --   1.72183500E+02  8.95054501E+00  3.43015042E-02  6.99008018E+00
  9    9    9      As   33  --   3.98368005E+02  3.48630717E+01 -6.24960930E-02  1.70221172E+01
  10   10   10     As   33  --   4.03432915E+02  3.42109140E+01  1.06858918E-02  1.70243702E+01
  11   11   11     As   33  --   4.09046492E+02  3.63205478E+01  9.37480563E-01  1.70258204E+01
  12   12   12     As   33  --   4.24135859E+02  3.36822125E+01 -1.37620617E+00  1.70531711E+01
  13   13   13     As   33  --   4.03023524E+02  3.60121835E+01 -1.24729957E-01  1.70241423E+01
  14   14   14     As   33  --   3.98223319E+02  4.03119583E+01 -1.83258390E-01  1.70219711E+01
  15   15   15     As   33  --   4.24341592E+02  3.38709091E+01 -1.09046293E+00  1.70534338E+01
  16   16   16     As   33  --   4.08899906E+02  4.09029653E+01  1.82147120E+00  1.70256453E+01
  17   17   17     Rb   37  --   2.39709171E+02  3.49548760E+01  1.77282918E-01  8.33069228E+00
  18   18   18     Rb   37  --   2.51295398E+02  3.48964493E+01 -2.51564875E-01  8.33780396E+00
  19   19   19     Rb   37  --   2.38809450E+02  3.53297171E+01  3.52789164E-02  8.32970979E+00
  20   20   20     Rb   37  --   2.49378782E+02  3.81036310E+01  6.73511051E-01  8.33881612E+00
  21   21   21     Rb   37  --   2.46909982E+02  3.49290249E+01  5.56231506E-01  8.31551270E+00
  22   22   22     Rb   37  --   2.44593479E+02  3.51739565E+01  5.78799056E-01  8.31347238E+00
  23   23   23     Rb   37  --   2.09003633E+02  3.80346648E+01 -5.57588169E-01  8.33832844E+00
  24   24   24     Rb   37  --   2.38785665E+02  3.57929689E+01 -2.78247145E-01  8.32938021E+00
  25   25   25     Rb   37  --   2.44656172E+02  3.48856956E+01  1.97825869E-01  8.31325539E+00
  26   26   26     Rb   37  --   2.49454317E+02  3.54099050E+01  4.15800887E-01  8.33861262E+00
  27   27   27     Rb   37  --   2.39665796E+02  3.49419839E+01 -1.61423228E-01  8.33050623E+00
  28   28   28     Rb   37  --   2.51294204E+02  3.47953297E+01 -1.58110977E-01  8.33768929E+00
  29   29   29     Rb   37  --   2.09024390E+02  5.70258104E+01 -1.70268095E+00  8.33855752E+00
  30   30   30     Rb   37  --   2.57764217E+02  3.50767764E+01 -5.86104146E-01  8.32507149E+00
  31   31   31     Rb   37  --   2.46950426E+02  3.50118323E+01  6.02859227E-01  8.31563254E+00
  32   32   32     Rb   37  --   2.57812896E+02  3.54047617E+01 -1.09283509E+00  8.32525157E+00
  33   33   33     Sr   38  --   1.49707204E+02  3.51090896E+01  3.42706453E-01  8.64638542E+00
  34   34   34     Sr   38  --   1.46783877E+02  3.49205017E+01  1.08462289E-01  8.64761577E+00
  35   35   35     Sr   38  --   1.53323262E+02  3.50468391E+01  3.38128427E-01  8.67558359E+00
  36   36   36     Sr   38  --   1.52721938E+02  3.50212570E+01 -1.33733078E-01  8.67955172E+00
  37   37   37     Sr   38  --   1.46861134E+02  4.14107989E+01  8.77053539E-01  8.64827435E+00
  38   38   38     Sr   38  --   1.48672467E+02  3.78871520E+01  7.52696622E-01  8.64442042E+00
  39   39   39     Sr   38  --   1.48469175E+02  3.50387042E+01 -4.53577775E-01  8.67935347E+00
  40   40   40     Sr   38  --   1.59395037E+02  3.67195813E+01  1.68914111E+00  8.65938684E+00
  41   41   41     Sr   38  --   1.46737586E+02  3.49791070E+01  3.82652484E-01  8.64762938E+00
  42   42   42     Sr   38  --   1.49633959E+02  3.51600426E+01  4.70481472E-01  8.64644335E+00
  43   43   43     Sr   38  --   1.52864856E+02  3.52046822E+01  8.15012976E-03  8.67897909E+00
  44   44   44     Sr   38  --   1.53335557E+02  3.52429639E+01  7.32525925E-03  8.67536547E+00
  45   45   45     Sr   38  --   1.48635491E+02  3.61136426E+01  3.18584888E-01  8.64454146E+00
  46   46   46     Sr   38  --   1.46912780E+02  4.22607603E+01  1.90480749E+00  8.64831110E+00
  47   47   47     Sr   38  --   1.59348374E+02  3.53098825E+01  2.86630431E-01  8.65961030E+00
  48   48   48     Sr   38  --   1.48420200E+02  3.49809610E+01 -1.06884246E+00  8.67955301E+00
------------------------------------------------------------------------------------------------
  Sum                            1.09286174E+04  1.53226065E+03 -3.35889094E-11  4.64000030E+02
```

critic2 took 11.8 s, reading the grids included, with 16 threads (AMD EPYC).

Then they were found with those settings in the hybrid HSE06.

```
       N       E                     dE             d eps       ncg     rms          rms(c)
DAV:   1    -0.312916481589E+03   -0.31292E+03   -0.15054E+01  1056   0.123E+01    0.290E+01
DAV:   2    -0.313007809194E+03   -0.91328E-01   -0.75247E-01  1584   0.191E+00    0.367E+01
DAV:   3    -0.312991546968E+03    0.16262E-01   -0.62417E-02  1088   0.522E-01    0.293E+01
DAV:   4    -0.312974830336E+03    0.16717E-01   -0.19716E-02   960   0.354E-01    0.224E+01
DAV:   5    -0.312967884495E+03    0.69458E-02   -0.15546E-02   888   0.276E-01    0.169E+01
DAV:   6    -0.312964692505E+03    0.31920E-02   -0.34380E-03   784   0.199E-01    0.127E+01
DAV:   7    -0.312962566195E+03    0.21263E-02   -0.11274E-03   592   0.171E-01    0.949E+00
DAV:   8    -0.312961419173E+03    0.11470E-02   -0.11176E-03   584   0.136E-01    0.707E+00
DAV:   9    -0.312960853146E+03    0.56603E-03   -0.73124E-04   584   0.122E-01    0.524E+00
DAV:  10    -0.312960554624E+03    0.29852E-03   -0.53373E-04   608   0.112E-01    0.392E+00
DAV:  11    -0.312960405472E+03    0.14915E-03   -0.41377E-04   560   0.891E-02    0.291E+00
DAV:  12    -0.312960338684E+03    0.66788E-04   -0.31736E-04   560   0.792E-02    0.217E+00
DAV:  13    -0.312960316473E+03    0.22211E-04   -0.26988E-04   560   0.660E-02    0.161E+00
DAV:  14    -0.312960316713E+03   -0.24073E-06   -0.22255E-04   560   0.605E-02
   1 F= -.31296032E+03 E0= -.31296032E+03  d E =-.402460E-29
```

```
* Integrated atomic properties
# Integrable properties 1 to 4
# Id   cp   ncp   Name  Z   mult     Volume            Pop             Lap          electrons
  1    1    1      N    7   --   1.68769151E+02  9.01418043E+00 -1.12862181E+00  7.00353724E+00
  2    2    2      N    7   --   1.77701135E+02  9.05901100E+00 -8.13122104E-01  7.01430076E+00
  3    3    3      N    7   --   1.72325983E+02  8.97161430E+00 -5.89897174E-01  7.00608920E+00
  4    4    4      N    7   --   1.68596589E+02  8.96669187E+00  2.24069218E-01  7.00422943E+00
  5    5    5      N    7   --   1.77577091E+02  9.07038348E+00 -3.53439749E-01  7.01407522E+00
  6    6    6      N    7   --   1.68553505E+02  9.00619558E+00 -1.34574979E+00  7.00342666E+00
  7    7    7      N    7   --   1.68817642E+02  8.99340376E+00 -9.81711413E-02  7.00451540E+00
  8    8    8      N    7   --   1.72585440E+02  8.96850465E+00  7.37819398E-03  7.00631555E+00
  9    9    9      As   33  --   3.98548023E+02  3.48459608E+01  9.04724733E-02  1.70052573E+01
  10   10   10     As   33  --   4.03746698E+02  3.41940727E+01 -1.91820217E-01  1.70080868E+01
  11   11   11     As   33  --   4.09155984E+02  3.63045136E+01  1.06861410E+00  1.70095185E+01
  12   12   12     As   33  --   4.24303700E+02  3.36651901E+01 -1.20374429E+00  1.70359642E+01
  13   13   13     As   33  --   4.03338339E+02  3.59954324E+01 -2.44855611E-01  1.70078983E+01
  14   14   14     As   33  --   3.98410876E+02  4.02948002E+01 -2.15447529E-02  1.70051281E+01
  15   15   15     As   33  --   4.24511465E+02  3.38538742E+01 -8.88495672E-01  1.70362093E+01
  16   16   16     As   33  --   4.09011079E+02  4.08869750E+01  1.88686586E+00  1.70093676E+01
  17   17   17     Rb   37  --   2.39713048E+02  3.49551927E+01 -5.90455495E-03  8.33143477E+00
  18   18   18     Rb   37  --   2.51339800E+02  3.48995041E+01 -2.49206360E-01  8.34182725E+00
  19   19   19     Rb   37  --   2.38885856E+02  3.53304655E+01  3.87988932E-02  8.33096927E+00
  20   20   20     Rb   37  --   2.49475499E+02  3.81071739E+01  6.04473644E-01  8.34306854E+00
  21   21   21     Rb   37  --   2.47014142E+02  3.49294337E+01  5.08242811E-01  8.31618430E+00
  22   22   22     Rb   37  --   2.44675543E+02  3.51781921E+01  7.20913563E-01  8.31808587E+00
  23   23   23     Rb   37  --   2.08810575E+02  3.80372470E+01 -6.02842897E-01  8.34072588E+00
  24   24   24     Rb   37  --   2.38854975E+02  3.57936296E+01 -2.76075460E-01  8.33056676E+00
  25   25   25     Rb   37  --   2.44739881E+02  3.48899127E+01  2.45736685E-01  8.31787049E+00
  26   26   26     Rb   37  --   2.49546587E+02  3.54134197E+01  3.41216763E-01  8.34284897E+00
  27   27   27     Rb   37  --   2.39673238E+02  3.49423621E+01 -3.04900520E-01  8.33130177E+00
  28   28   28     Rb   37  --   2.51347436E+02  3.47984687E+01 -1.62044564E-01  8.34175295E+00
  29   29   29     Rb   37  --   2.08831469E+02  5.70288497E+01 -2.01103511E+00  8.34098828E+00
  30   30   30     Rb   37  --   2.58147507E+02  3.50799748E+01 -5.84906508E-01  8.32886756E+00
  31   31   31     Rb   37  --   2.47046334E+02  3.50121756E+01  5.72839704E-01  8.31624337E+00
  32   32   32     Rb   37  --   2.58191267E+02  3.54079437E+01 -1.10453191E+00  8.32901736E+00
  33   33   33     Sr   38  --   1.49187690E+02  3.51041132E+01  1.99085454E-01  8.64133450E+00
  34   34   34     Sr   38  --   1.46316872E+02  3.49156076E+01  4.99702824E-02  8.64271977E+00
  35   35   35     Sr   38  --   1.53042105E+02  3.50469076E+01  4.17681156E-01  8.67552970E+00
  36   36   36     Sr   38  --   1.52509348E+02  3.50214258E+01 -8.99854835E-02  8.67982336E+00
  37   37   37     Sr   38  --   1.46382600E+02  4.14054265E+01  1.04889672E+00  8.64294946E+00
  38   38   38     Sr   38  --   1.48200112E+02  3.78825977E+01  6.25382206E-01  8.63971278E+00
  39   39   39     Sr   38  --   1.48265424E+02  3.50392773E+01 -4.64037456E-01  8.67974619E+00
  40   40   40     Sr   38  --   1.59307592E+02  3.67208020E+01  1.66767459E+00  8.66047131E+00
  41   41   41     Sr   38  --   1.46276344E+02  3.49743979E+01  4.85764386E-01  8.64277480E+00
  42   42   42     Sr   38  --   1.49109901E+02  3.51548991E+01  2.74473004E-01  8.64128929E+00
  43   43   43     Sr   38  --   1.52653380E+02  3.52049866E+01  4.00351682E-02  8.67928946E+00
  44   44   44     Sr   38  --   1.53052629E+02  3.52429565E+01  1.09022667E-01  8.67529922E+00
  45   45   45     Sr   38  --   1.48156896E+02  3.61089795E+01  1.92266912E-01  8.63979174E+00
  46   46   46     Sr   38  --   1.46436408E+02  4.22555963E+01  2.07770076E+00  8.64302094E+00
  47   47   47     Sr   38  --   1.59255966E+02  3.53109689E+01  3.08213358E-01  8.66062636E+00
  48   48   48     Sr   38  --   1.48218272E+02  3.49816093E+01 -1.07085545E+00  8.67997846E+00
------------------------------------------------------------------------------------------------
  Sum                            1.09286174E+04  1.53226530E+03 -3.03823633E-11  4.64000030E+02
```

The error bar is the root of the sum of the squares of the two changes in each element's mean. It covers the settings and the choice between these two functionals, and not the choice of how to divide space.

| Element | First run (e) | Lighter settings (e) | HSE06 (e) | ± |
| --- | --- | --- | --- | --- |
| Rb | +0.663 | +0.671 | +0.669 | 0.009 |
| Sr | +1.338 | +1.340 | +1.342 | 0.003 |
| As | -2.008 | -2.031 | -2.015 | 0.029 |
| N | -1.994 | -1.991 | -2.007 | 0.016 |

Hirshfeld's rule divides space otherwise. It shares the density at each point among the atoms in proportion to their free, neutral densities, and usually gives smaller charges. Here it was applied to the smooth valence density of the first run.

```
* Integrated atomic properties
# Integrable properties 1 to 4
# Id   cp   ncp   Name  Z   mult     Volume            Pop             Lap          electrons
  1    1    1      N    7   --   7.36957969E+01  7.58323481E+00 -2.18575664E+00  5.56002162E+00
  2    2    2      N    7   --   7.44137046E+01  7.55035559E+00 -2.17134737E+00  5.56344176E+00
  3    3    3      N    7   --   7.37468208E+01  7.57830960E+00 -2.17649079E+00  5.56400979E+00
  4    4    4      N    7   --   7.33744236E+01  7.58859937E+00 -2.18238229E+00  5.56724641E+00
  5    5    5      N    7   --   7.43961382E+01  7.57689791E+00 -2.17232890E+00  5.56334392E+00
  6    6    6      N    7   --   7.36470856E+01  7.54269135E+00 -2.18429515E+00  5.56018413E+00
  7    7    7      N    7   --   7.34125448E+01  7.62513717E+00 -2.18437437E+00  5.56721176E+00
  8    8    8      N    7   --   7.38088212E+01  7.61227106E+00 -2.17811959E+00  5.56372796E+00
  9    9    9      As   33  --   2.10319193E+02  3.21825280E+01 -1.41644661E+00  1.54896282E+01
  10   10   10     As   33  --   2.12113783E+02  3.24221260E+01 -1.41607089E+00  1.54894878E+01
  11   11   11     As   33  --   2.13164896E+02  3.40472052E+01 -1.42388088E+00  1.54914281E+01
  12   12   12     As   33  --   2.13804703E+02  3.26684496E+01 -1.42637119E+00  1.54897447E+01
  13   13   13     As   33  --   2.12013558E+02  3.36007416E+01 -1.42067220E+00  1.54891984E+01
  14   14   14     As   33  --   2.10280606E+02  3.29745802E+01 -1.41925672E+00  1.54895136E+01
  15   15   15     As   33  --   2.13877032E+02  3.20157059E+01 -1.42382902E+00  1.54899385E+01
  16   16   16     As   33  --   2.13148163E+02  3.21316527E+01 -1.41759991E+00  1.54914647E+01
  17   17   17     Rb   37  --   2.78413396E+02  3.74155827E+01  1.91566597E-01  8.67005269E+00
  18   18   18     Rb   37  --   3.12625283E+02  3.61974562E+01  3.63550513E-01  8.75408575E+00
  19   19   19     Rb   37  --   2.78430837E+02  3.51179123E+01  1.91214441E-01  8.67278139E+00
  20   20   20     Rb   37  --   3.10207055E+02  3.65873068E+01  3.63067202E-01  8.75617439E+00
  21   21   21     Rb   37  --   2.95476976E+02  3.55529346E+01  1.81753564E-01  8.65424404E+00
  22   22   22     Rb   37  --   3.17345454E+02  3.53914731E+01  3.90795207E-01  8.75281531E+00
  23   23   23     Rb   37  --   2.47256557E+02  3.88011480E+01  1.90786518E-01  8.68300246E+00
  24   24   24     Rb   37  --   2.78449200E+02  3.59923275E+01  1.91500196E-01  8.67241977E+00
  25   25   25     Rb   37  --   3.17450300E+02  3.86720625E+01  3.90213806E-01  8.75253703E+00
  26   26   26     Rb   37  --   3.10322374E+02  6.20940930E+01  3.61745489E-01  8.75596967E+00
  27   27   27     Rb   37  --   2.78409916E+02  3.58249489E+01  1.92297134E-01  8.66991289E+00
  28   28   28     Rb   37  --   3.12721888E+02  3.83894496E+01  3.63354958E-01  8.75417114E+00
  29   29   29     Rb   37  --   2.47253578E+02  3.58025599E+01  1.91404038E-01  8.68308567E+00
  30   30   30     Rb   37  --   3.21277189E+02  3.68843448E+01  3.52218768E-01  8.74449851E+00
  31   31   31     Rb   37  --   2.95413967E+02  3.58675662E+01  1.80868375E-01  8.65422542E+00
  32   32   32     Rb   37  --   3.21205337E+02  3.53490784E+01  3.52142096E-01  8.74428961E+00
  33   33   33     Sr   38  --   2.39446440E+02  3.99751290E+01  1.54038105E+00  9.72009872E+00
  34   34   34     Sr   38  --   2.33917365E+02  3.81691753E+01  1.57612760E+00  9.73031730E+00
  35   35   35     Sr   38  --   2.51876488E+02  3.62071265E+01  1.48287270E+00  9.79586629E+00
  36   36   36     Sr   38  --   2.51210499E+02  3.65617421E+01  1.48371276E+00  9.80292222E+00
  37   37   37     Sr   38  --   2.32447613E+02  3.81922524E+01  1.58274301E+00  9.73599262E+00
  38   38   38     Sr   38  --   2.39132490E+02  4.92714013E+01  1.54903312E+00  9.72408275E+00
  39   39   39     Sr   38  --   2.44368883E+02  3.69110367E+01  1.51997484E+00  9.81197528E+00
  40   40   40     Sr   38  --   2.66125236E+02  3.65898613E+01  1.43870207E+00  9.77632188E+00
  41   41   41     Sr   38  --   2.33830201E+02  5.68182798E+01  1.57624846E+00  9.73031709E+00
  42   42   42     Sr   38  --   2.39287588E+02  4.25404409E+01  1.54049292E+00  9.72019617E+00
  43   43   43     Sr   38  --   2.51522684E+02  3.63526681E+01  1.48150607E+00  9.80227938E+00
  44   44   44     Sr   38  --   2.52001972E+02  3.71865268E+01  1.48336227E+00  9.79594554E+00
  45   45   45     Sr   38  --   2.39122653E+02  3.67495065E+01  1.55083411E+00  9.72468384E+00
  46   46   46     Sr   38  --   2.32565464E+02  3.84449369E+01  1.58250707E+00  9.73605050E+00
  47   47   47     Sr   38  --   2.66018308E+02  3.62097303E+01  1.43963382E+00  9.77675132E+00
  48   48   48     Sr   38  --   2.44266938E+02  3.71105290E+01  1.52261175E+00  9.81234979E+00
------------------------------------------------------------------------------------------------
  Sum                            1.09286174E+04  1.56593107E+03 -3.57093355E-09  4.64000008E+02
```

critic2 took 66.3 s, reading the grids included, with 16 threads (Intel(R) Xeon(R) Processor).

| Element | Valence | Mean N | Hirshfeld charge (e) | Bader charge (e) |
| --- | --- | --- | --- | --- |
| Rb | 9 | 8.711 | +0.289 | +0.663 |
| Sr | 10 | 9.762 | +0.238 | +1.338 |
| As | 15 | 15.490 | -0.490 | -2.008 |
| N | 5 | 5.564 | -0.564 | -1.994 |

The nominal charges are oxidation states that were assumed with the composition, and not calculated, so they need not be this structure's. Against them the mean Bader charges are Rb +0.66 for +1 (66%), Sr +1.34 for +2 (67%), As -2.01 for -3 (67%) and N -1.99 for -3 (66%).

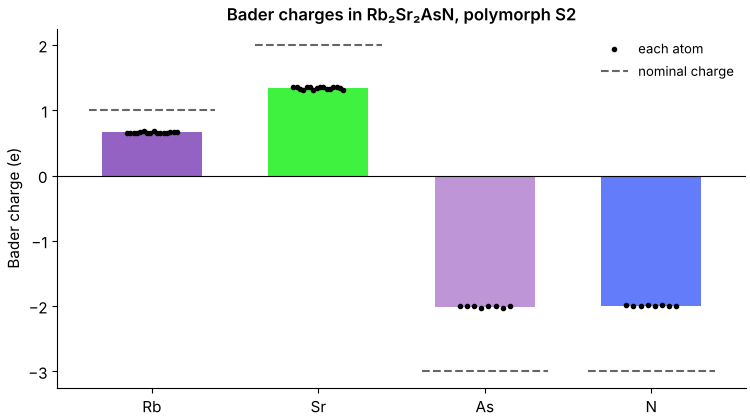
The Bader charge of each atom (dots) and each element's mean (bars), with the assumed nominal charges (dashed).

Neighbours are pairs with no third atom in the sphere that they span, and within 1.2 times either atom's nearest distance, with each distance scaled by the two covalent radii. A contact with under a fifth of the density of the densest one between the same elements is left out, as is one whose line dips twice. Along each pair's straight line the density of all electrons was interpolated, and its least value found. That lies close to the bond critical point of an unbent bond. It is low where closed shells touch, and higher where electrons are shared. Its place divides the distance into two radii.

| Pair | Distance (Å) | In the cell | Least density (e/Å³) | First radius (Å) | Second radius (Å) |
| --- | --- | --- | --- | --- | --- |
| Sr4–N4 | 2.459 | 1 | 0.312 | 1.25 | 1.20 |
| Sr4–N4 | 2.460 | 1 | 0.311 | 1.25 | 1.21 |
| Sr1–N3 | 2.466 | 1 | 0.318 | 1.26 | 1.21 |
| Sr1–N3 | 2.468 | 1 | 0.316 | 1.26 | 1.21 |
| Sr3–N3 | 2.470 | 1 | 0.303 | 1.26 | 1.21 |
| Sr3–N3 | 2.472 | 1 | 0.303 | 1.26 | 1.21 |
| Sr7–N1 | 2.472 | 1 | 0.302 | 1.26 | 1.21 |
| Sr7–N1 | 2.473 | 1 | 0.301 | 1.26 | 1.21 |
| Sr8–N2 | 2.478 | 1 | 0.298 | 1.26 | 1.21 |
| Sr8–N2 | 2.479 | 1 | 0.298 | 1.26 | 1.21 |
| Sr5–N1 | 2.480 | 1 | 0.309 | 1.26 | 1.22 |
| Sr5–N1 | 2.481 | 1 | 0.308 | 1.27 | 1.22 |
| Sr6–N2 | 2.481 | 2 | 0.308 | 1.27 | 1.22 |
| Sr2–N4 | 2.486 | 2 | 0.306 | 1.27 | 1.22 |
| Sr7–N3 | 2.495 | 1 | 0.301 | 1.27 | 1.22 |
| Sr7–N3 | 2.496 | 1 | 0.300 | 1.27 | 1.22 |
| Sr4–N2 | 2.504 | 2 | 0.294 | 1.28 | 1.23 |
| Sr3–N1 | 2.505 | 2 | 0.296 | 1.28 | 1.23 |
| Sr8–N4 | 2.559 | 1 | 0.266 | 1.31 | 1.25 |
| Sr8–N4 | 2.560 | 1 | 0.265 | 1.31 | 1.25 |
| Sr5–N4 | 2.657 | 3 | 0.217 | 1.36 | 1.30 |
| Sr5–N4 | 2.659 | 1 | 0.217 | 1.36 | 1.30 |
| Sr6–N3 | 2.670 | 1 | 0.212 | 1.36 | 1.31 |
| Sr6–N3 | 2.671 | 3 | 0.211 | 1.36 | 1.31 |
| Sr1–N2 | 2.674 | 2 | 0.210 | 1.36 | 1.31 |
| Sr2–N1 | 2.674 | 1 | 0.210 | 1.36 | 1.31 |
| Sr2–N1 | 2.675 | 3 | 0.210 | 1.36 | 1.31 |
| Sr1–N2 | 2.675 | 1 | 0.210 | 1.36 | 1.31 |
| Sr1–N2 | 2.676 | 1 | 0.209 | 1.36 | 1.31 |
| Sr7–As3 | 3.212 | 3 | 0.139 | 1.48 | 1.73 |
| Sr7–As3 | 3.213 | 1 | 0.139 | 1.48 | 1.74 |
| Sr3–As1 | 3.228 | 1 | 0.135 | 1.48 | 1.74 |
| Sr3–As1 | 3.229 | 3 | 0.135 | 1.49 | 1.74 |
| Sr4–As2 | 3.232 | 1 | 0.134 | 1.49 | 1.75 |
| Sr4–As2 | 3.233 | 1 | 0.134 | 1.49 | 1.75 |
| Sr4–As2 | 3.234 | 1 | 0.134 | 1.49 | 1.75 |
| Sr4–As2 | 3.235 | 1 | 0.133 | 1.49 | 1.75 |
| Sr8–As4 | 3.240 | 3 | 0.132 | 1.49 | 1.75 |
| Sr8–As4 | 3.243 | 1 | 0.131 | 1.49 | 1.75 |
| Sr2–As1 | 3.270 | 1 | 0.127 | 1.50 | 1.77 |
| Sr2–As1 | 3.271 | 1 | 0.127 | 1.50 | 1.77 |
| Sr5–As4 | 3.290 | 1 | 0.126 | 1.51 | 1.78 |
| Sr5–As4 | 3.291 | 1 | 0.126 | 1.51 | 1.78 |
| Sr6–As3 | 3.303 | 1 | 0.123 | 1.52 | 1.78 |
| Sr6–As3 | 3.305 | 1 | 0.122 | 1.52 | 1.78 |
| Sr1–As2 | 3.318 | 1 | 0.119 | 1.53 | 1.79 |
| Sr1–As2 | 3.321 | 1 | 0.118 | 1.53 | 1.79 |
| Rb7–N4 | 3.184 | 1 | 0.100 | 1.59 | 1.59 |
| Rb7–N4 | 3.187 | 1 | 0.099 | 1.59 | 1.59 |
| Rb4–As1 | 3.480 | 1 | 0.090 | 1.60 | 1.88 |
| Rb8–As3 | 3.480 | 1 | 0.085 | 1.64 | 1.84 |
| Rb4–As1 | 3.481 | 1 | 0.090 | 1.60 | 1.88 |
| Rb4–As1 | 3.482 | 2 | 0.090 | 1.60 | 1.88 |
| Rb8–As3 | 3.482 | 1 | 0.085 | 1.64 | 1.85 |
| Rb2–As2 | 3.490 | 1 | 0.089 | 1.61 | 1.88 |
| Rb2–As2 | 3.491 | 3 | 0.089 | 1.61 | 1.89 |
| Rb6–As4 | 3.500 | 1 | 0.087 | 1.61 | 1.89 |
| Rb6–As4 | 3.501 | 1 | 0.087 | 1.61 | 1.89 |
| Rb6–As4 | 3.502 | 1 | 0.087 | 1.61 | 1.89 |
| Rb6–As4 | 3.503 | 1 | 0.087 | 1.61 | 1.89 |
| Rb4–As1 | 3.514 | 1 | 0.083 | 1.62 | 1.90 |
| Rb4–As1 | 3.516 | 1 | 0.083 | 1.62 | 1.90 |
| Rb6–As4 | 3.525 | 2 | 0.084 | 1.62 | 1.90 |
| Rb2–As2 | 3.572 | 2 | 0.077 | 1.64 | 1.93 |
| Rb7–As3 | 3.596 | 1 | 0.075 | 1.65 | 1.94 |
| Rb7–As3 | 3.597 | 1 | 0.075 | 1.65 | 1.94 |
| Rb8–As3 | 3.643 | 3 | 0.073 | 1.68 | 1.97 |
| Rb8–As3 | 3.647 | 1 | 0.072 | 1.68 | 1.97 |
| Rb7–As4 | 3.676 | 1 | 0.071 | 1.69 | 1.99 |
| Rb7–As4 | 3.679 | 3 | 0.071 | 1.69 | 1.99 |
| Rb5–As3 | 3.687 | 3 | 0.068 | 1.70 | 1.99 |
| Rb5–As3 | 3.688 | 1 | 0.068 | 1.70 | 1.99 |
| Rb3–As2 | 3.699 | 1 | 0.067 | 1.70 | 2.00 |
| Rb3–As2 | 3.700 | 2 | 0.067 | 1.70 | 2.00 |
| Rb3–As2 | 3.701 | 1 | 0.067 | 1.70 | 2.00 |
| Rb1–As1 | 3.722 | 1 | 0.066 | 1.67 | 2.05 |
| Rb1–As1 | 3.724 | 1 | 0.066 | 1.68 | 2.05 |
| Rb3–As1 | 3.724 | 2 | 0.061 | 1.71 | 2.01 |
| Rb1–As1 | 3.725 | 2 | 0.066 | 1.68 | 2.05 |
| Rb1–As2 | 3.755 | 1 | 0.059 | 1.73 | 2.03 |
| Rb1–As2 | 3.757 | 1 | 0.059 | 1.73 | 2.03 |
| Rb5–As4 | 4.062 | 1 | 0.041 | 1.83 | 2.23 |
| Rb5–As4 | 4.063 | 1 | 0.041 | 1.83 | 2.23 |
| Sr3–Sr7 | 3.420 | 2 | 0.084 | 1.71 | 1.71 |
| Sr4–Sr8 | 3.462 | 1 | 0.082 | 1.73 | 1.73 |
| Sr4–Sr8 | 3.464 | 1 | 0.082 | 1.73 | 1.73 |
| Sr1–Sr6 | 3.480 | 2 | 0.065 | 1.74 | 1.74 |
| Sr1–Sr6 | 3.481 | 1 | 0.065 | 1.74 | 1.74 |
| Sr1–Sr6 | 3.482 | 1 | 0.065 | 1.74 | 1.74 |
| Sr2–Sr5 | 3.496 | 1 | 0.066 | 1.75 | 1.75 |
| Sr2–Sr5 | 3.497 | 2 | 0.066 | 1.75 | 1.75 |
| Sr2–Sr5 | 3.498 | 1 | 0.066 | 1.75 | 1.75 |
| Sr1–Sr4 | 3.611 | 2 | 0.055 | 1.81 | 1.81 |
| Sr6–Sr7 | 3.613 | 1 | 0.056 | 1.81 | 1.81 |
| Sr1–Sr4 | 3.614 | 2 | 0.055 | 1.81 | 1.81 |
| Sr6–Sr7 | 3.614 | 2 | 0.056 | 1.81 | 1.81 |
| Sr6–Sr7 | 3.615 | 1 | 0.056 | 1.81 | 1.81 |
| Sr2–Sr3 | 3.620 | 2 | 0.055 | 1.81 | 1.81 |
| Sr2–Sr3 | 3.621 | 1 | 0.055 | 1.81 | 1.81 |
| Sr2–Sr3 | 3.622 | 1 | 0.055 | 1.81 | 1.81 |
| Sr5–Sr8 | 3.659 | 2 | 0.054 | 1.83 | 1.83 |
| Sr5–Sr8 | 3.660 | 2 | 0.054 | 1.83 | 1.83 |
| Rb7–Sr2 | 3.562 | 1 | 0.041 | 1.82 | 1.75 |
| Rb7–Sr2 | 3.564 | 1 | 0.041 | 1.82 | 1.75 |
| Rb7–Sr8 | 3.578 | 1 | 0.040 | 1.82 | 1.75 |
| Rb7–Sr8 | 3.580 | 1 | 0.040 | 1.83 | 1.75 |
| Rb5–Sr7 | 3.595 | 1 | 0.038 | 1.83 | 1.76 |
| Rb5–Sr7 | 3.597 | 1 | 0.038 | 1.83 | 1.76 |
| Rb3–Sr4 | 3.643 | 1 | 0.036 | 1.86 | 1.79 |
| Rb3–Sr4 | 3.644 | 1 | 0.036 | 1.86 | 1.79 |
| Rb1–Sr3 | 3.675 | 1 | 0.035 | 1.87 | 1.80 |
| Rb1–Sr3 | 3.676 | 1 | 0.035 | 1.87 | 1.80 |
| Rb7–Sr5 | 3.721 | 1 | 0.034 | 1.90 | 1.82 |
| Rb7–Sr5 | 3.723 | 1 | 0.034 | 1.90 | 1.82 |
| Rb7–Sr5 | 3.724 | 2 | 0.034 | 1.90 | 1.82 |
| Rb1–Sr5 | 3.807 | 1 | 0.030 | 1.94 | 1.87 |
| Rb1–Sr5 | 3.808 | 1 | 0.030 | 1.94 | 1.87 |
| Rb3–Sr6 | 3.817 | 1 | 0.029 | 1.95 | 1.87 |
| Rb3–Sr6 | 3.822 | 1 | 0.029 | 1.95 | 1.87 |
| Rb1–Sr2 | 3.839 | 2 | 0.029 | 1.96 | 1.88 |
| Rb1–Sr2 | 3.840 | 2 | 0.029 | 1.96 | 1.88 |
| Rb5–Sr1 | 3.845 | 1 | 0.029 | 1.96 | 1.88 |
| Rb8–Sr7 | 3.846 | 1 | 0.029 | 1.96 | 1.88 |
| Rb8–Sr7 | 3.847 | 1 | 0.029 | 1.96 | 1.89 |
| Rb5–Sr1 | 3.848 | 1 | 0.029 | 1.96 | 1.89 |
| Rb5–Sr6 | 3.863 | 1 | 0.029 | 1.97 | 1.89 |
| Rb5–Sr6 | 3.864 | 2 | 0.029 | 1.97 | 1.89 |
| Rb5–Sr6 | 3.867 | 1 | 0.029 | 1.97 | 1.89 |
| Rb3–Sr1 | 3.893 | 1 | 0.028 | 1.99 | 1.91 |
| Rb3–Sr1 | 3.895 | 1 | 0.028 | 1.99 | 1.91 |
| Rb3–Sr1 | 3.896 | 1 | 0.028 | 1.99 | 1.91 |
| Rb3–Sr1 | 3.897 | 1 | 0.028 | 1.99 | 1.91 |
| Rb4–Sr3 | 3.898 | 1 | 0.030 | 1.95 | 1.95 |
| Rb4–Sr3 | 3.899 | 1 | 0.030 | 1.95 | 1.95 |
| Rb2–Sr4 | 3.928 | 1 | 0.029 | 1.96 | 1.96 |
| Rb2–Sr4 | 3.929 | 1 | 0.029 | 1.96 | 1.96 |
| Rb7–Sr7 | 4.066 | 2 | 0.025 | 2.03 | 2.03 |
| Rb7–Sr7 | 4.069 | 1 | 0.025 | 2.03 | 2.03 |
| Rb7–Sr7 | 4.071 | 1 | 0.025 | 2.04 | 2.04 |
| Rb3–Sr3 | 4.205 | 1 | 0.021 | 2.10 | 2.10 |
| Rb3–Sr3 | 4.207 | 1 | 0.021 | 2.10 | 2.10 |
| Rb3–Sr3 | 4.208 | 1 | 0.021 | 2.10 | 2.10 |
| Rb3–Sr3 | 4.209 | 1 | 0.021 | 2.10 | 2.10 |
| Rb6–Sr8 | 4.225 | 1 | 0.029 | 2.07 | 2.15 |
| Rb6–Sr8 | 4.228 | 1 | 0.029 | 2.07 | 2.16 |
| Rb1–Sr4 | 4.286 | 1 | 0.021 | 2.14 | 2.14 |
| Rb1–Sr4 | 4.288 | 2 | 0.021 | 2.14 | 2.14 |
| Rb1–Sr4 | 4.290 | 1 | 0.021 | 2.15 | 2.15 |
| Rb6–Rb7 | 3.592 | 1 | 0.037 | 1.80 | 1.80 |
| Rb6–Rb7 | 3.594 | 1 | 0.037 | 1.80 | 1.80 |
| Rb6–Rb6 | 3.606 | 1 | 0.035 | 1.80 | 1.80 |
| Rb6–Rb6 | 3.607 | 1 | 0.035 | 1.80 | 1.80 |
| Rb2–Rb2 | 3.757 | 1 | 0.028 | 1.88 | 1.88 |
| Rb2–Rb2 | 3.758 | 1 | 0.028 | 1.88 | 1.88 |
| Rb4–Rb4 | 3.793 | 2 | 0.027 | 1.90 | 1.90 |
| Rb8–Rb8 | 3.825 | 1 | 0.025 | 1.91 | 1.91 |
| Rb8–Rb8 | 3.829 | 1 | 0.025 | 1.91 | 1.91 |
| Rb5–Rb6 | 3.846 | 1 | 0.024 | 1.92 | 1.92 |
| Rb5–Rb6 | 3.848 | 1 | 0.024 | 1.92 | 1.92 |
| Rb2–Rb4 | 3.948 | 1 | 0.019 | 1.97 | 1.97 |
| Rb2–Rb4 | 3.950 | 1 | 0.019 | 1.98 | 1.98 |
| Rb7–Rb8 | 4.107 | 1 | 0.019 | 2.05 | 2.05 |
| Rb7–Rb8 | 4.108 | 1 | 0.019 | 2.05 | 2.05 |
| Rb7–Rb8 | 4.110 | 1 | 0.019 | 2.06 | 2.06 |
| Rb7–Rb8 | 4.114 | 1 | 0.018 | 2.06 | 2.06 |
| Rb2–Rb3 | 4.275 | 1 | 0.020 | 2.14 | 2.14 |
| Rb2–Rb3 | 4.277 | 1 | 0.020 | 2.14 | 2.14 |
| Rb1–Rb4 | 4.299 | 1 | 0.019 | 2.15 | 2.15 |
| Rb1–Rb4 | 4.301 | 1 | 0.019 | 2.15 | 2.15 |
| Rb1–Rb4 | 4.377 | 1 | 0.016 | 2.19 | 2.19 |
| Rb1–Rb4 | 4.378 | 1 | 0.016 | 2.19 | 2.19 |
| Rb1–Rb4 | 4.380 | 1 | 0.016 | 2.19 | 2.19 |
| Rb1–Rb4 | 4.382 | 1 | 0.016 | 2.19 | 2.19 |
| Rb2–Rb3 | 4.470 | 2 | 0.015 | 2.23 | 2.23 |
| Rb2–Rb3 | 4.471 | 2 | 0.015 | 2.24 | 2.24 |
| Rb1–Rb2 | 4.528 | 2 | 0.016 | 2.26 | 2.26 |
| Rb1–Rb2 | 4.534 | 2 | 0.016 | 2.27 | 2.27 |
| Rb3–Rb4 | 4.556 | 3 | 0.016 | 2.23 | 2.32 |
| Rb3–Rb4 | 4.559 | 1 | 0.016 | 2.23 | 2.33 |

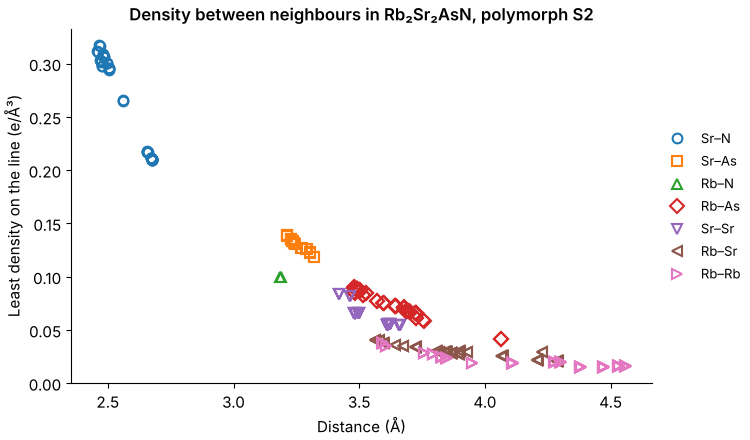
The least electron density on the straight line between each pair of neighbours, against their distance.

This is the density in e/Å³ along the densest contact of each pair of elements, against the share of the way from the first atom to the second.

| Share | Sr–N, 2.47 Å | Sr–As, 3.21 Å | Rb–N, 3.18 Å | Rb–As, 3.48 Å | Sr–Sr, 3.42 Å | Rb–Sr, 3.56 Å | Rb–Rb, 3.59 Å |
| --- | --- | --- | --- | --- | --- | --- | --- |
| 0.15 | 18 | 5.6 | 5.81 | 4.19 | 4.63 | 3.9 | 3.83 |
| 0.20 | 5.17 | 2.71 | 2.5 | 2.03 | 2.31 | 1.93 | 1.93 |
| 0.25 | 2.93 | 1.43 | 1.41 | 1.04 | 1.1 | 0.976 | 0.974 |
| 0.30 | 1.81 | 0.681 | 0.733 | 0.491 | 0.479 | 0.45 | 0.448 |
| 0.35 | 1.06 | 0.325 | 0.363 | 0.228 | 0.217 | 0.201 | 0.199 |
| 0.40 | 0.617 | 0.181 | 0.188 | 0.122 | 0.122 | 0.095 | 0.0912 |
| 0.45 | 0.395 | 0.14 | 0.116 | 0.0908 | 0.0909 | 0.0531 | 0.0485 |
| 0.50 | 0.32 | 0.15 | 0.0998 | 0.0979 | 0.0839 | 0.0409 | 0.0374 |
| 0.55 | 0.342 | 0.192 | 0.117 | 0.13 | 0.0909 | 0.0466 | 0.0477 |
| 0.60 | 0.444 | 0.262 | 0.165 | 0.188 | 0.122 | 0.0781 | 0.0891 |
| 0.65 | 0.64 | 0.374 | 0.257 | 0.282 | 0.218 | 0.17 | 0.195 |
| 0.70 | 0.984 | 0.543 | 0.424 | 0.435 | 0.48 | 0.412 | 0.439 |
| 0.75 | 1.53 | 0.845 | 0.744 | 0.678 | 1.1 | 0.989 | 0.958 |
| 0.80 | 2.32 | 1.82 | 1.34 | 1.32 | 2.31 | 2.15 | 1.9 |
| 0.85 | 3.33 | 7.39 | 2.32 | 4.93 | 4.64 | 4.22 | 3.81 |

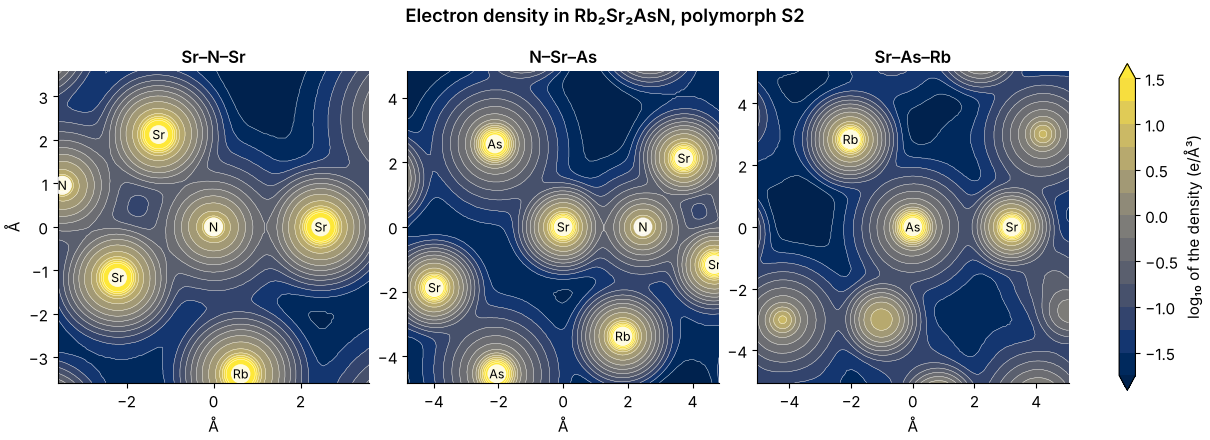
The density of all electrons in planes through Sr–N–Sr, N–Sr–As and Sr–As–Rb, with contours a quarter of a decade apart. Atoms within 0.35 Å of a plane are labelled.

The electron localisation function, ELF, is near 1 where electrons pair, 0.5 in a uniform gas, and near 0 between closed shells. It was found from the smooth valence orbitals on a grid of 32×80×150 points, so it is only qualitative near a nucleus, and means nothing inside the cores. These are its values along the same lines.

| Share | Sr–N | Sr–As | Rb–N | Rb–As | Sr–Sr | Rb–Sr | Rb–Rb |
| --- | --- | --- | --- | --- | --- | --- | --- |
| 0.25 | 0.86 | 0.84 | 0.88 | 0.86 | 0.82 | 0.87 | 0.89 |
| 0.30 | 0.85 | 0.70 | 0.82 | 0.73 | 0.52 | 0.77 | 0.81 |
| 0.35 | 0.72 | 0.35 | 0.61 | 0.38 | 0.17 | 0.51 | 0.60 |
| 0.40 | 0.46 | 0.12 | 0.26 | 0.10 | 0.05 | 0.16 | 0.22 |
| 0.45 | 0.20 | 0.10 | 0.07 | 0.07 | 0.04 | 0.04 | 0.03 |
| 0.50 | 0.13 | 0.28 | 0.08 | 0.20 | 0.04 | 0.02 | 0.01 |
| 0.55 | 0.26 | 0.58 | 0.23 | 0.52 | 0.04 | 0.02 | 0.03 |
| 0.60 | 0.52 | 0.73 | 0.51 | 0.72 | 0.06 | 0.06 | 0.20 |
| 0.65 | 0.74 | 0.74 | 0.69 | 0.76 | 0.16 | 0.30 | 0.57 |
| 0.70 | 0.83 | 0.74 | 0.77 | 0.74 | 0.54 | 0.68 | 0.79 |
| 0.75 | 0.84 | 0.72 | 0.82 | 0.74 | 0.82 | 0.86 | 0.87 |

| Pair | Mean ELF where the density is least |
| --- | --- |
| Sr–N | 0.12 |
| Sr–As | 0.11 |
| Rb–N | 0.08 |
| Rb–As | 0.07 |
| Sr–Sr | 0.04 |
| Rb–Sr | 0.02 |
| Rb–Rb | 0.02 |

Its maxima above 0.6 that lie over 0.45 Å from every nucleus mark bonding pairs, lone pairs, or the closed outer shell of an anion or a cation. One this close to a heavy atom can lie inside its core. In a void with almost no density the function is unreliable. Those over 0.5 Å beyond the nearest atom's covalent radius aren't listed. This is the highest beside each site.

| Nearest site | ELF | Fractional position | Distance (Å) | Next nearest | Its distance (Å) |
| --- | --- | --- | --- | --- | --- |
| Rb4 | 0.90 | 0.000 0.900 0.700 | 0.76 | As1 | 3.08 |
| Rb2 | 0.90 | 0.500 0.400 0.700 | 0.73 | As2 | 3.12 |
| Sr7 | 0.90 | 0.125 0.988 0.447 | 0.69 | N1 | 2.30 |
| Sr4 | 0.90 | 0.125 0.562 0.947 | 0.69 | N4 | 2.23 |
| Rb6 | 0.90 | 0.000 0.625 0.207 | 0.77 | Rb7 | 2.88 |
| Sr3 | 0.90 | 0.906 0.950 0.553 | 0.71 | N3 | 2.21 |
| Rb3 | 0.90 | 0.500 0.650 0.620 | 0.76 | Sr4 | 2.89 |
| Rb8 | 0.90 | 0.500 0.975 0.227 | 0.77 | As3 | 3.24 |
| Rb7 | 0.90 | 0.500 0.288 0.387 | 0.78 | N4 | 2.82 |
| Rb1 | 0.90 | 0.500 0.862 0.873 | 0.72 | Sr3 | 2.99 |
| Rb5 | 0.90 | 0.000 0.800 0.380 | 0.77 | Sr7 | 2.83 |
| Sr8 | 0.90 | 0.125 0.525 0.060 | 0.67 | N2 | 2.32 |
| Sr5 | 0.90 | 0.906 0.288 0.467 | 0.70 | N4 | 2.26 |
| Sr6 | 0.90 | 0.125 0.225 0.033 | 0.69 | N3 | 2.24 |
| Sr1 | 0.90 | 0.625 0.362 0.967 | 0.70 | N2 | 2.26 |
| Sr2 | 0.90 | 0.406 0.150 0.540 | 0.70 | N1 | 2.29 |
| N2 | 0.86 | 0.469 0.562 0.500 | 0.67 | Sr4 | 2.08 |
| N1 | 0.86 | 0.969 0.062 0.507 | 0.67 | Sr3 | 2.04 |
| N3 | 0.85 | 0.562 0.138 0.000 | 0.64 | Sr3 | 2.08 |
| N4 | 0.85 | 0.562 0.375 0.500 | 0.65 | Sr4 | 2.05 |
| As4 | 0.79 | 0.750 0.550 0.153 | 1.32 | Sr8 | 2.44 |
| As2 | 0.79 | 0.750 0.500 0.847 | 1.29 | Rb2 | 2.55 |
| As1 | 0.79 | 0.250 0.000 0.847 | 1.28 | Rb4 | 2.60 |
| As3 | 0.79 | 0.750 0.950 0.340 | 1.32 | Rb8 | 2.65 |

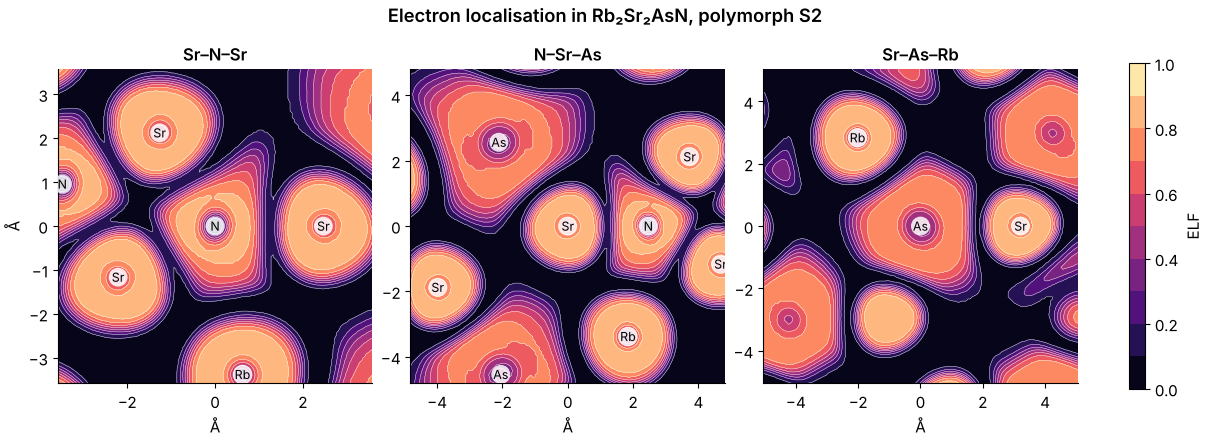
The electron localisation function of the valence electrons in planes through Sr–N–Sr, N–Sr–As and Sr–As–Rb. Atoms within 0.35 Å of a plane are labelled, and values inside their cores mean nothing. Any specks or ragged edges where the density is low are numerical noise.

VASP averages an electron's electrostatic energy in the smooth density over a small sphere round each nucleus. Between atoms of one element, a lower energy tends to bind the core electrons more tightly. It isn't a core level, which also feels exchange and correlation, and the true shape of the atom's own shells inside its sphere. So calculated core levels can split by more or less. These are VASP's values in eV, with the atoms in order of atomic number.

```
 average (electrostatic) potential at core
       1-121.4534       2-121.4690       3-121.4652       4-121.3841       5-121.4658
       6-121.4543       7-121.3878       8-121.4642       9 -37.3285      10 -37.3432
      11 -37.2204      12 -37.2487      13 -37.3426      14 -37.3289      15 -37.2502
      16 -37.2191      17 -60.1110      18 -60.2527      19 -60.0768      20 -60.1911
      21 -60.1668      22 -60.2363      23 -59.9454      24 -60.0762      25 -60.2366
      26 -60.1923      27 -60.1095      28 -60.2513      29 -59.9521      30 -60.1049
      31 -60.1673      32 -60.1107      33 -62.4349      34 -62.4542      35 -62.3506
      36 -62.2855      37 -62.3306      38 -62.4190      39 -62.2885      40 -62.4134
      41 -62.4539      42 -62.4355      43 -62.2909      44 -62.3510      45 -62.4144
      46 -62.3321      47 -62.4111      48 -62.2860
```

| Site | Energy at the core (eV) | Below the element's mean (eV) | Madelung potential of the Bader charges (V) | Of the nominal charges (V) |
| --- | --- | --- | --- | --- |
| Rb1 | -60.110 | -0.03 | -4.13 | -6.13 |
| Rb2 | -60.252 | +0.12 | -4.20 | -6.03 |
| Rb3 | -60.076 | -0.06 | -4.19 | -6.21 |
| Rb4 | -60.192 | +0.06 | -4.31 | -6.23 |
| Rb5 | -60.167 | +0.03 | -4.28 | -6.57 |
| Rb6 | -60.236 | +0.10 | -4.63 | -6.88 |
| Rb7 | -59.949 | -0.19 | -4.68 | -7.22 |
| Rb8 | -60.108 | -0.03 | -4.60 | -6.98 |
| Sr1 | -62.435 | +0.06 | -12.72 | -19.06 |
| Sr2 | -62.454 | +0.08 | -12.71 | -19.03 |
| Sr3 | -62.351 | -0.02 | -12.43 | -18.79 |
| Sr4 | -62.288 | -0.08 | -12.46 | -18.83 |
| Sr5 | -62.331 | -0.04 | -12.89 | -19.34 |
| Sr6 | -62.417 | +0.04 | -12.76 | -19.17 |
| Sr7 | -62.287 | -0.08 | -12.57 | -19.20 |
| Sr8 | -62.412 | +0.04 | -12.61 | -19.00 |
| As1 | -37.329 | +0.04 | +13.42 | +20.35 |
| As2 | -37.343 | +0.06 | +13.40 | +20.33 |
| As3 | -37.220 | -0.07 | +13.18 | +19.60 |
| As4 | -37.249 | -0.04 | +13.30 | +19.59 |
| N1 | -121.454 | +0.01 | +17.35 | +25.97 |
| N2 | -121.467 | +0.02 | +17.48 | +25.98 |
| N3 | -121.465 | +0.02 | +17.49 | +26.07 |
| N4 | -121.386 | -0.06 | +17.36 | +25.96 |

The Madelung potentials are Ewald sums over point charges at the other nuclei. A higher one binds electrons more tightly, but it leaves out the atom's own charge and the shapes of its neighbours, so it need not follow small shifts. Their energy, E = ½ Σ qV, is -8.43 eV per atom with the Bader charges and -18.93 with the nominal ones.

## Thermal expansion and heat capacity of polymorph S2

The phonons here are calculated in the learned interatomic potential that was used for the structure search.

A harmonic crystal doesn't expand. A real one does because its frequencies change with strain, so that straining it can lower the phonons' free energy at the cost of some elastic energy. Two routes are taken. The first expands to first order about the static structure, which gives every direction. The second finds the least of the free energy over several volumes, which also gives the bulk modulus against temperature, but it keeps the static shape of the cell at each volume. Neither includes the change of frequency that the phonons' own amplitudes bring.

### Polymorph S2

The structure (P2_1/m, 48 atoms) was taken from DFT and relaxed again in the learned potential, since phonons need a structure at rest in the forces that are used. Its volume went from 33.739 to 33.730 Å³ per atom, a change of 0.0%, and the furthest that an atom moved within the cell was 0.045 Å. The conventional cell is then a = 12.784, b = 5.170 and c = 24.609 Å, with α = 90.0°, β = 95.4° and γ = 90.0°.

The force constants come from moving each of the 48 atoms of the primitive cell by ±0.02 Å along three axes, in a supercell of 1152 atoms. On a mesh of 16×6×4 wave vectors, which avoids Γ, the frequencies reach 13.65 THz and average 4.07 THz. The lowest is 0.15 THz, so none is imaginary.

The mesh's modes are spread as follows, per atom of the crystal. Each mode is divided among the elements by their shares of its kinetic energy.

| Frequency (THz) | All | N | As | Rb | Sr |
| --- | --- | --- | --- | --- | --- |
| 0.00 to 0.46 | 0.0071 | 0.0002 | 0.0013 | 0.0027 | 0.0028 |
| 0.46 to 0.91 | 0.0799 | 0.0012 | 0.0146 | 0.0475 | 0.0166 |
| 0.91 to 1.37 | 0.2377 | 0.0018 | 0.0289 | 0.1742 | 0.0328 |
| 1.37 to 1.82 | 0.3734 | 0.0030 | 0.0347 | 0.2913 | 0.0444 |
| 1.82 to 2.28 | 0.3158 | 0.0038 | 0.0524 | 0.1986 | 0.0609 |
| 2.28 to 2.73 | 0.3507 | 0.0051 | 0.0669 | 0.1860 | 0.0928 |
| 2.73 to 3.19 | 0.2210 | 0.0033 | 0.0486 | 0.0521 | 0.1171 |
| 3.19 to 3.64 | 0.2093 | 0.0027 | 0.0699 | 0.0212 | 0.1155 |
| 3.64 to 4.10 | 0.2208 | 0.0026 | 0.1057 | 0.0148 | 0.0976 |
| 4.10 to 4.55 | 0.2255 | 0.0027 | 0.0663 | 0.0078 | 0.1487 |
| 4.55 to 5.01 | 0.0749 | 0.0011 | 0.0039 | 0.0015 | 0.0684 |
| 5.01 to 5.46 | 0.0862 | 0.0017 | 0.0026 | 0.0011 | 0.0808 |
| 5.46 to 5.92 | 0.0979 | 0.0014 | 0.0029 | 0.0007 | 0.0930 |
| 6.37 to 6.83 | 0.0005 | 0.0005 | 0.0000 | 0.0000 | 0.0001 |
| 6.83 to 7.28 | 0.0118 | 0.0106 | 0.0000 | 0.0000 | 0.0012 |
| 7.28 to 7.74 | 0.0171 | 0.0158 | 0.0001 | 0.0000 | 0.0012 |
| 7.74 to 8.19 | 0.0243 | 0.0229 | 0.0001 | 0.0000 | 0.0013 |
| 8.19 to 8.65 | 0.0534 | 0.0503 | 0.0001 | 0.0001 | 0.0028 |
| 8.65 to 9.10 | 0.0768 | 0.0720 | 0.0002 | 0.0001 | 0.0046 |
| 9.10 to 9.56 | 0.0381 | 0.0357 | 0.0001 | 0.0001 | 0.0022 |
| 9.56 to 10.01 | 0.0262 | 0.0248 | 0.0001 | 0.0000 | 0.0012 |
| 10.01 to 10.47 | 0.0025 | 0.0024 | 0.0000 | 0.0000 | 0.0001 |
| 10.47 to 10.92 | 0.0524 | 0.0478 | 0.0002 | 0.0001 | 0.0042 |
| 10.92 to 11.38 | 0.0234 | 0.0214 | 0.0001 | 0.0000 | 0.0020 |
| 11.38 to 11.83 | 0.0144 | 0.0133 | 0.0000 | 0.0000 | 0.0011 |
| 11.83 to 12.29 | 0.0296 | 0.0277 | 0.0001 | 0.0000 | 0.0018 |
| 12.29 to 12.74 | 0.0401 | 0.0379 | 0.0001 | 0.0000 | 0.0021 |
| 12.74 to 13.20 | 0.0059 | 0.0055 | 0.0000 | 0.0000 | 0.0003 |
| 13.20 to 13.65 | 0.0833 | 0.0807 | 0.0001 | 0.0000 | 0.0025 |

#### Heat capacity and entropy

With x = hν/kT, a mode adds k·x²eˣ/(eˣ − 1)² to the heat capacity, k[x/(eˣ − 1) − ln(1 − e⁻ˣ)] to the entropy, and hν/2 + kT ln(1 − e⁻ˣ) to the free energy. These are averaged over the mesh, and given per atom. The mean square frequency is 26.74 THz², which corresponds to a Debye temperature of (h/k)·√(5⟨ν²⟩/3) = 320 K.

| T (K) | Free energy (meV) | Energy (meV) | Entropy (k) | Cv (k) | Cv (J/(g K)) |
| --- | --- | --- | --- | --- | --- |
| 0 | 25.27 | 25.27 | 0.0000 | 0.0000 | 0.0000 |
| 30 | 24.93 | 26.04 | 0.4279 | 0.8324 | 0.0954 |
| 40 | 24.44 | 26.91 | 0.7168 | 1.1810 | 0.1354 |
| 50 | 23.69 | 28.05 | 1.0116 | 1.4605 | 0.1674 |
| 75 | 20.76 | 31.75 | 1.7014 | 1.9298 | 0.2213 |
| 100 | 16.43 | 36.24 | 2.2982 | 2.2119 | 0.2536 |
| 125 | 10.91 | 41.21 | 2.8132 | 2.3990 | 0.2751 |
| 150 | 4.36 | 46.53 | 3.2628 | 2.5302 | 0.2901 |
| 200 | −11.38 | 57.83 | 4.0157 | 2.6955 | 0.3091 |
| 250 | −30.05 | 69.66 | 4.6282 | 2.7897 | 0.3198 |
| 300 | −51.13 | 81.81 | 5.1423 | 2.8472 | 0.3264 |
| 350 | −74.26 | 94.17 | 5.5842 | 2.8845 | 0.3307 |
| 400 | −99.17 | 106.65 | 5.9712 | 2.9099 | 0.3336 |
| 450 | −125.65 | 119.23 | 6.3150 | 2.9278 | 0.3357 |
| 500 | −153.54 | 131.88 | 6.6242 | 2.9410 | 0.3372 |
| 600 | −213.01 | 157.30 | 7.1621 | 2.9585 | 0.3392 |
| 700 | −276.74 | 182.85 | 7.6190 | 2.9693 | 0.3404 |
| 800 | −344.15 | 208.47 | 8.0160 | 2.9763 | 0.3413 |
| 900 | −414.76 | 234.14 | 8.3669 | 2.9812 | 0.3418 |
| 1000 | −488.24 | 259.84 | 8.6812 | 2.9848 | 0.3422 |

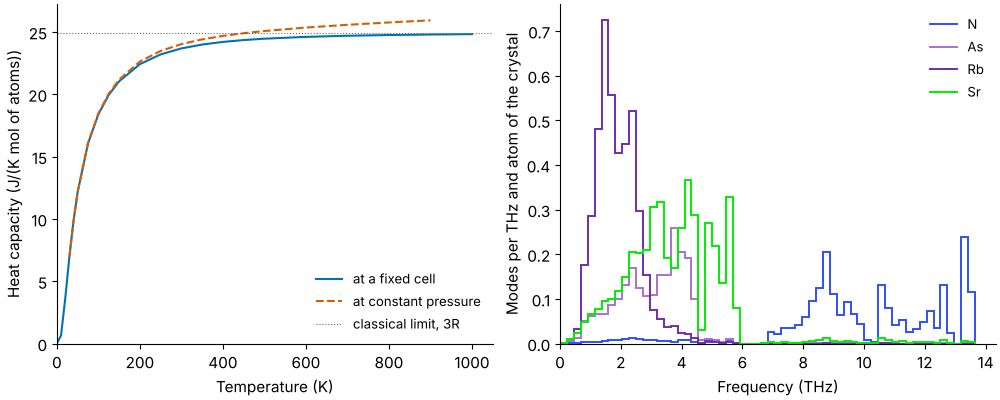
The lattice's heat capacity in S2 (left), and the density of the phonons from which it comes, divided among the elements by their shares of each mode's kinetic energy (right). The curve at constant pressure ends before the strain from warming passes 1.7% in the mean or 3% in one direction.

#### Stiffness

The cell was strained by ±0.6% in each of the six Voigt directions, with shears as engineering strains, and its atoms were relaxed each time. x, y and z are the Cartesian axes in which the conventional cell's unit vectors are a = (0.000, −1.000, 0.000), b = (1.000, 0.000, 0.000), c = (0.000, 0.095, 0.995). Stresses are in GPa, and positive in tension.

| Strain | xx | yy | zz | yz | xz | xy | Energy (meV/atom) | Largest shift (Å) |
| --- | --- | --- | --- | --- | --- | --- | --- | --- |
| +xx | 0.278 | 0.100 | 0.076 | 0.016 | 0.000 | 0.000 | 0.176 | 0.029 |
| −xx | −0.285 | −0.104 | −0.079 | −0.016 | 0.000 | 0.000 | 0.179 | 0.028 |
| +yy | 0.102 | 0.230 | 0.038 | −0.004 | 0.000 | 0.000 | 0.146 | 0.017 |
| −yy | −0.104 | −0.238 | −0.041 | 0.005 | 0.000 | 0.000 | 0.149 | 0.010 |
| +zz | 0.076 | 0.039 | 0.162 | 0.016 | 0.000 | 0.000 | 0.102 | 0.047 |
| −zz | −0.079 | −0.038 | −0.159 | −0.023 | 0.000 | 0.000 | 0.101 | 0.054 |
| +yz | 0.016 | −0.003 | 0.020 | 0.019 | 0.000 | 0.000 | 0.011 | 0.030 |
| −yz | −0.016 | 0.004 | −0.018 | −0.019 | 0.000 | 0.000 | 0.011 | 0.030 |
| +xz | 0.000 | −0.001 | 0.000 | 0.000 | 0.071 | −0.005 | 0.044 | 0.021 |
| −xz | 0.000 | 0.000 | 0.000 | 0.000 | −0.071 | 0.005 | 0.044 | 0.021 |
| +xy | 0.001 | 0.000 | 0.000 | 0.000 | −0.005 | 0.100 | 0.062 | 0.009 |
| −xy | 0.000 | 0.000 | 0.000 | 0.000 | 0.005 | −0.100 | 0.062 | 0.009 |

Each column of the stiffness is the difference between two such stresses over 0.012. So C₁₁ = (0.278 − (−0.285))/0.012 = 47.0 GPa. Making the matrix symmetric and giving it the relaxed structure's symmetry changes no entry by more than 0.2 GPa.

| C (GPa) | xx | yy | zz | yz | xz | xy |
| --- | --- | --- | --- | --- | --- | --- |
| xx | 47.0 | 17.1 | 12.9 | 2.7 | 0.0 | 0.0 |
| yy | 17.1 | 39.0 | 6.5 | −0.7 | 0.0 | 0.0 |
| zz | 12.9 | 6.5 | 26.8 | 3.2 | 0.0 | 0.0 |
| yz | 2.7 | −0.7 | 3.2 | 3.1 | 0.0 | 0.0 |
| xz | 0.0 | 0.0 | 0.0 | 0.0 | 11.8 | −0.9 |
| xy | 0.0 | 0.0 | 0.0 | 0.0 | −0.9 | 16.7 |

Its least eigenvalue is 2.5 GPa, so it resists every strain. Its inverse is the compliance S, and one over the sum of S's upper left nine entries is the static bulk modulus under even pressure, 17.2 GPa.

#### Grüneisen parameters

The force constants were calculated again in each of the twelve strained cells. A mode with eigenvector e and angular frequency ω then has γᵢ = −⟨e|∂D/∂εᵢ|e⟩/(2ω²) = −∂ln ω/∂εᵢ, where D is the dynamical matrix, and its volume parameter is the mean of γ along x, y and z. The optical modes at Γ are these. Each tensor is given the relaxed structure's symmetry, since a supercell can have less. Modes within 0.005 THz share their mean. No separate long-range electric term is added to the phonons, so the splitting of longitudinal from transverse optical modes is missing at Γ and rough near it.

| Mode | THz | Mostly | γ xx | γ yy | γ zz | γ volume |
| --- | --- | --- | --- | --- | --- | --- |
| 4 | 0.35 | Sr 54% | −1.18 | −3.19 | −1.76 | −2.04 |
| 5 | 0.58 | Sr 50% | −1.29 | −0.03 | −0.27 | −0.53 |
| 6 | 0.73 | Rb 70% | −2.00 | 3.82 | −3.78 | −0.66 |
| 7 | 0.76 | Rb 77% | 1.73 | 0.69 | 0.21 | 0.88 |
| 8 | 0.89 | Sr 39% | 1.48 | 1.56 | 2.71 | 1.92 |
| 9 | 0.96 | Rb 47% | −0.20 | 0.14 | 2.53 | 0.82 |
| 10 | 1.06 | Rb 82% | 0.65 | 0.37 | 0.27 | 0.43 |
| 11 | 1.15 | Rb 82% | −0.36 | 2.01 | −0.04 | 0.53 |
| 12 | 1.15 | Rb 65% | −0.36 | 2.01 | −0.04 | 0.53 |
| 13 | 1.16 | Rb 76% | 0.44 | −0.28 | −0.56 | −0.14 |
| 14 | 1.20 | Rb 83% | 0.32 | 1.22 | 1.49 | 1.01 |
| 15 | 1.22 | Rb 62% | 0.03 | 1.86 | 3.41 | 1.77 |
| 16 | 1.24 | Rb 72% | 1.05 | 0.17 | 0.96 | 0.73 |
| 17 | 1.27 | Rb 65% | 0.33 | −0.06 | 1.41 | 0.56 |
| 18 | 1.33 | Rb 86% | 0.53 | 1.18 | 0.49 | 0.73 |
| 19 | 1.41 | Rb 79% | 1.06 | 1.57 | 2.20 | 1.61 |
| 20 | 1.44 | Rb 97% | 2.54 | 1.41 | 0.64 | 1.53 |
| 21 | 1.44 | Rb 94% | 2.54 | 1.41 | 0.64 | 1.53 |
| 22 | 1.45 | Rb 68% | −0.02 | 1.27 | 0.96 | 0.73 |
| 23 | 1.46 | Rb 78% | 0.67 | 0.83 | 2.18 | 1.23 |
| 24 | 1.53 | Rb 93% | 1.18 | 1.26 | 0.40 | 0.95 |
| 25 | 1.53 | Rb 89% | 1.18 | 1.26 | 0.40 | 0.95 |
| 26 | 1.55 | Rb 92% | 2.37 | 0.66 | 1.43 | 1.49 |
| 27 | 1.57 | Rb 98% | 1.80 | 1.54 | 0.38 | 1.24 |
| 28 | 1.59 | Rb 80% | 0.72 | 1.39 | 2.14 | 1.42 |
| 29 | 1.62 | Rb 79% | 0.83 | 1.94 | 0.42 | 1.06 |
| 30 | 1.63 | Rb 64% | 0.03 | 0.37 | 1.77 | 0.72 |
| 31 | 1.67 | Rb 87% | −0.28 | 0.86 | 1.61 | 0.73 |
| 32 | 1.74 | Rb 60% | 1.10 | 0.60 | 1.23 | 0.98 |
| 33 | 1.76 | Rb 78% | 1.24 | 1.11 | 0.94 | 1.10 |
| 34 | 1.76 | Rb 95% | 1.24 | 1.11 | 0.94 | 1.10 |
| 35 | 1.79 | Rb 81% | 1.68 | 1.29 | −0.32 | 0.89 |
| 36 | 1.82 | Rb 63% | 0.45 | 1.37 | 1.03 | 0.95 |
| 37 | 1.84 | Rb 42% | −0.78 | 0.45 | 0.01 | −0.11 |
| 38 | 1.85 | Rb 65% | 0.24 | 1.60 | 1.88 | 1.24 |
| 39 | 1.85 | Rb 59% | 1.82 | 0.93 | 0.57 | 1.10 |
| 40 | 1.90 | Rb 72% | 0.43 | 0.51 | 0.54 | 0.49 |
| 41 | 1.90 | Rb 54% | 0.43 | 0.51 | 0.54 | 0.49 |
| 42 | 1.93 | Rb 68% | 0.73 | 2.44 | 1.11 | 1.43 |
| 43 | 1.98 | Rb 70% | 0.23 | 0.67 | −0.10 | 0.26 |
| 44 | 2.01 | Rb 66% | 1.22 | 1.16 | 1.49 | 1.29 |
| 45 | 2.06 | Rb 74% | 0.26 | 2.03 | 0.97 | 1.09 |
| 46 | 2.07 | Rb 73% | 0.29 | 1.74 | 1.02 | 1.02 |
| 47 | 2.13 | Rb 52% | 1.02 | 0.72 | 1.27 | 1.00 |
| 48 | 2.14 | Rb 76% | 0.27 | 0.02 | −0.39 | −0.03 |
| 49 | 2.18 | Rb 57% | 0.95 | 0.65 | 0.98 | 0.86 |
| 50 | 2.20 | Rb 80% | 1.17 | 1.78 | 1.92 | 1.62 |
| 51 | 2.26 | Rb 60% | 0.48 | 0.81 | 0.50 | 0.60 |
| 52 | 2.28 | Sr 57% | 0.48 | 0.07 | 0.72 | 0.42 |
| 53 | 2.30 | Rb 83% | 0.87 | 1.45 | 0.93 | 1.08 |
| 54 | 2.37 | Rb 55% | 0.50 | 2.26 | 0.78 | 1.18 |
| 55 | 2.38 | As 50% | 1.00 | 1.41 | 1.02 | 1.14 |
| 56 | 2.44 | As 54% | 1.31 | 0.93 | 0.58 | 0.94 |
| 57 | 2.45 | Sr 52% | 0.99 | 0.81 | 0.97 | 0.92 |
| 58 | 2.45 | Rb 69% | 0.99 | 0.81 | 0.97 | 0.92 |
| 59 | 2.46 | Rb 52% | 0.10 | 0.08 | 0.33 | 0.17 |
| 60 | 2.49 | Sr 75% | 0.90 | 0.19 | 0.54 | 0.54 |
| 61 | 2.54 | Rb 66% | 1.26 | 1.04 | 2.08 | 1.46 |
| 62 | 2.56 | Rb 47% | 0.85 | 1.43 | 1.16 | 1.15 |
| 63 | 2.59 | Sr 43% | 0.64 | 0.33 | 0.47 | 0.48 |
| 64 | 2.61 | Sr 49% | 0.58 | 0.97 | 1.08 | 0.88 |
| 65 | 2.63 | Rb 60% | 0.80 | 0.99 | 2.17 | 1.32 |
| 66 | 2.65 | Rb 61% | 1.37 | 1.20 | 1.94 | 1.50 |
| 67 | 2.66 | Sr 46% | 1.11 | 0.81 | 0.64 | 0.85 |
| 68 | 2.68 | As 46% | 1.36 | 1.05 | 1.95 | 1.45 |
| 69 | 2.70 | Rb 70% | 0.57 | 1.43 | 1.05 | 1.02 |
| 70 | 2.75 | As 46% | 1.09 | 1.43 | 2.51 | 1.68 |
| 71 | 2.77 | Rb 41% | 0.69 | 0.52 | 0.52 | 0.58 |
| 72 | 2.83 | Rb 52% | 0.65 | 0.88 | 0.89 | 0.81 |
| 73 | 2.89 | Sr 61% | 0.44 | 0.04 | 0.29 | 0.26 |
| 74 | 2.90 | Rb 43% | 0.37 | 1.60 | 1.04 | 1.00 |
| 75 | 2.92 | Sr 54% | 0.57 | 0.21 | 0.26 | 0.35 |
| 76 | 2.95 | Sr 37% | 0.78 | 1.29 | 0.75 | 0.94 |
| 77 | 2.99 | Sr 51% | 0.16 | 1.23 | 0.17 | 0.52 |
| 78 | 3.09 | Sr 80% | 1.19 | 0.36 | 0.68 | 0.74 |
| 79 | 3.10 | Sr 53% | 1.05 | 1.04 | 0.93 | 1.01 |
| 80 | 3.12 | Sr 69% | 1.05 | 0.66 | 0.84 | 0.85 |
| 81 | 3.38 | As 54% | 1.20 | 0.50 | 0.86 | 0.85 |
| 82 | 3.39 | As 51% | 1.24 | 0.50 | 0.88 | 0.87 |
| 83 | 3.57 | As 48% | 1.01 | 0.56 | 1.11 | 0.90 |
| 84 | 3.61 | Sr 64% | 0.38 | 0.24 | 0.29 | 0.30 |
| 85 | 3.62 | As 63% | 1.58 | 0.79 | 1.54 | 1.30 |
| 86 | 3.70 | As 65% | 1.19 | 0.79 | 0.97 | 0.98 |
| 87 | 3.79 | As 70% | 1.28 | 0.58 | 1.10 | 0.99 |
| 88 | 3.79 | As 67% | 1.28 | 0.58 | 1.10 | 0.99 |
| 89 | 3.85 | Sr 80% | 0.73 | 0.62 | 0.81 | 0.72 |
| 90 | 3.85 | Sr 79% | 0.73 | 0.62 | 0.81 | 0.72 |
| 91 | 3.89 | Sr 69% | 0.60 | 0.62 | 0.56 | 0.59 |
| 92 | 3.92 | Sr 83% | 0.42 | 0.82 | 0.26 | 0.50 |
| 93 | 3.94 | Sr 57% | 1.30 | 0.60 | 1.14 | 1.01 |
| 94 | 4.05 | As 58% | 1.16 | 0.96 | 1.35 | 1.16 |
| 95 | 4.08 | As 58% | 1.45 | 0.56 | 1.09 | 1.03 |
| 96 | 4.09 | As 51% | 1.23 | 0.41 | 1.29 | 0.98 |
| 97 | 4.09 | As 51% | 1.23 | 0.41 | 1.29 | 0.98 |
| 98 | 4.15 | As 77% | 1.42 | 0.67 | 0.99 | 1.03 |
| 99 | 4.25 | Sr 52% | 1.42 | 0.69 | 1.43 | 1.18 |
| 100 | 4.25 | Sr 52% | 1.42 | 0.69 | 1.43 | 1.18 |
| 101 | 4.31 | Sr 53% | 1.59 | 0.55 | 1.86 | 1.33 |
| 102 | 4.31 | Sr 53% | 1.59 | 0.55 | 1.86 | 1.33 |
| 103 | 4.46 | Sr 89% | 0.62 | 1.23 | 0.32 | 0.73 |
| 104 | 4.47 | Sr 86% | 0.65 | 1.23 | 0.33 | 0.74 |
| 105 | 4.54 | Sr 73% | 1.99 | 0.72 | 1.49 | 1.40 |
| 106 | 4.54 | Sr 73% | 1.99 | 0.72 | 1.49 | 1.40 |
| 107 | 4.72 | Sr 97% | 1.56 | 0.38 | 0.27 | 0.74 |
| 108 | 4.72 | Sr 97% | 1.56 | 0.38 | 0.27 | 0.74 |
| 109 | 4.78 | Sr 95% | 0.53 | 0.85 | 0.20 | 0.53 |
| 110 | 4.78 | Sr 94% | 0.53 | 0.85 | 0.20 | 0.53 |
| 111 | 5.02 | Sr 95% | 2.71 | 0.82 | 0.66 | 1.40 |
| 112 | 5.02 | Sr 95% | 2.71 | 0.82 | 0.66 | 1.40 |
| 113 | 5.09 | Sr 96% | 0.67 | 1.26 | 0.22 | 0.71 |
| 114 | 5.10 | Sr 95% | 0.69 | 1.21 | 0.20 | 0.70 |
| 115 | 5.15 | Sr 94% | 0.61 | 0.94 | 0.25 | 0.60 |
| 116 | 5.16 | Sr 94% | 0.61 | 0.94 | 0.25 | 0.60 |
| 117 | 5.45 | Sr 90% | 0.38 | 0.61 | 0.38 | 0.46 |
| 118 | 5.48 | Sr 88% | 0.42 | 0.61 | 0.41 | 0.48 |
| 119 | 5.62 | Sr 94% | 0.40 | 0.64 | 0.53 | 0.52 |
| 120 | 5.64 | Sr 93% | 0.43 | 0.64 | 0.53 | 0.53 |
| 121 | 6.79 | N 89% | 6.85 | −0.15 | 1.09 | 2.60 |
| 122 | 6.80 | N 89% | 6.85 | −0.15 | 1.09 | 2.60 |
| 123 | 7.40 | N 94% | 4.92 | 0.35 | 0.83 | 2.03 |
| 124 | 7.40 | N 94% | 4.92 | 0.35 | 0.83 | 2.03 |
| 125 | 7.63 | N 96% | 4.56 | 0.37 | 0.75 | 1.90 |
| 126 | 7.64 | N 96% | 4.56 | 0.37 | 0.75 | 1.90 |
| 127 | 8.20 | N 97% | 3.54 | 0.67 | 0.55 | 1.59 |
| 128 | 8.20 | N 97% | 3.54 | 0.67 | 0.55 | 1.59 |
| 129 | 8.63 | N 93% | 0.40 | 1.69 | 0.13 | 0.74 |
| 130 | 8.63 | N 93% | 0.40 | 1.69 | 0.13 | 0.74 |
| 131 | 9.52 | N 93% | 0.71 | 1.38 | 0.11 | 0.73 |
| 132 | 9.53 | N 93% | 0.73 | 1.40 | 0.11 | 0.75 |
| 133 | 10.60 | N 91% | −0.01 | 1.76 | 0.04 | 0.59 |
| 134 | 10.68 | N 91% | −0.08 | 1.74 | 0.03 | 0.57 |
| 135 | 11.20 | N 92% | 0.23 | 1.62 | 0.26 | 0.70 |
| 136 | 11.21 | N 92% | 0.21 | 1.58 | 0.26 | 0.68 |
| 137 | 11.70 | N 91% | 0.28 | 1.66 | 0.01 | 0.65 |
| 138 | 12.42 | N 91% | 0.48 | 1.61 | 0.05 | 0.71 |
| 139 | 12.77 | N 95% | 0.44 | 1.30 | 0.19 | 0.64 |
| 140 | 12.82 | N 94% | 0.46 | 1.32 | 0.20 | 0.66 |
| 141 | 13.31 | N 97% | 0.24 | 1.55 | 0.08 | 0.62 |
| 142 | 13.33 | N 98% | 0.23 | 1.49 | 0.05 | 0.59 |
| 143 | 13.52 | N 95% | 0.17 | 1.66 | 0.08 | 0.64 |
| 144 | 13.67 | N 95% | 0.13 | 1.65 | 0.08 | 0.62 |

Over the whole mesh, with the branches numbered by frequency at each wave vector:

| Branch | Range (THz) | Mean γ | Its standard deviation | Heat capacity at 300 K (k) | Mostly |
| --- | --- | --- | --- | --- | --- |
| 1 | 0.15 to 0.78 | −0.42 | 0.53 | 0.999 | Rb 60% |
| 2 | 0.19 to 0.90 | 0.11 | 0.40 | 0.999 | Rb 62% |
| 3 | 0.33 to 1.03 | 0.58 | 0.45 | 0.999 | Rb 64% |
| 4 | 0.42 to 1.06 | 0.53 | 0.41 | 0.998 | Rb 64% |
| 5 | 0.53 to 1.10 | 0.50 | 0.39 | 0.998 | Rb 63% |
| 6 | 0.71 to 1.12 | 0.59 | 0.42 | 0.998 | Rb 63% |
| 7 | 0.75 to 1.15 | 0.72 | 0.36 | 0.998 | Rb 66% |
| 8 | 0.84 to 1.18 | 0.86 | 0.36 | 0.998 | Rb 68% |
| 9 | 0.94 to 1.22 | 0.83 | 0.42 | 0.997 | Rb 69% |
| 10 | 0.98 to 1.27 | 0.84 | 0.33 | 0.997 | Rb 72% |
| 11 | 1.05 to 1.32 | 0.91 | 0.39 | 0.997 | Rb 76% |
| 12 | 1.07 to 1.34 | 0.80 | 0.32 | 0.997 | Rb 75% |
| 13 | 1.14 to 1.36 | 0.91 | 0.32 | 0.997 | Rb 77% |
| 14 | 1.16 to 1.39 | 0.89 | 0.28 | 0.996 | Rb 77% |
| 15 | 1.21 to 1.42 | 0.95 | 0.28 | 0.996 | Rb 77% |
| 16 | 1.25 to 1.43 | 0.91 | 0.27 | 0.996 | Rb 80% |
| 17 | 1.29 to 1.49 | 0.99 | 0.27 | 0.996 | Rb 79% |
| 18 | 1.31 to 1.52 | 0.99 | 0.26 | 0.996 | Rb 81% |
| 19 | 1.35 to 1.54 | 0.96 | 0.25 | 0.996 | Rb 82% |
| 20 | 1.37 to 1.56 | 0.95 | 0.20 | 0.995 | Rb 83% |
| 21 | 1.39 to 1.59 | 0.99 | 0.23 | 0.995 | Rb 83% |
| 22 | 1.40 to 1.61 | 1.09 | 0.26 | 0.995 | Rb 82% |
| 23 | 1.42 to 1.68 | 1.09 | 0.20 | 0.995 | Rb 80% |
| 24 | 1.45 to 1.69 | 1.08 | 0.28 | 0.995 | Rb 80% |
| 25 | 1.47 to 1.74 | 1.09 | 0.26 | 0.995 | Rb 78% |
| 26 | 1.52 to 1.76 | 0.95 | 0.27 | 0.994 | Rb 78% |
| 27 | 1.55 to 1.77 | 0.96 | 0.22 | 0.994 | Rb 78% |
| 28 | 1.57 to 1.80 | 0.87 | 0.24 | 0.994 | Rb 76% |
| 29 | 1.60 to 1.83 | 0.88 | 0.18 | 0.994 | Rb 76% |
| 30 | 1.62 to 1.85 | 0.92 | 0.18 | 0.994 | Rb 72% |
| 31 | 1.64 to 1.88 | 0.94 | 0.21 | 0.994 | Rb 73% |
| 32 | 1.66 to 1.90 | 0.98 | 0.18 | 0.993 | Rb 74% |
| 33 | 1.69 to 1.92 | 0.97 | 0.20 | 0.993 | Rb 72% |
| 34 | 1.72 to 1.94 | 0.99 | 0.25 | 0.993 | Rb 71% |
| 35 | 1.76 to 1.98 | 0.94 | 0.17 | 0.993 | Rb 66% |
| 36 | 1.78 to 1.99 | 1.03 | 0.16 | 0.992 | Rb 67% |
| 37 | 1.79 to 2.06 | 0.95 | 0.18 | 0.992 | Rb 65% |
| 38 | 1.82 to 2.06 | 0.99 | 0.18 | 0.992 | Rb 66% |
| 39 | 1.84 to 2.09 | 0.98 | 0.22 | 0.992 | Rb 66% |
| 40 | 1.89 to 2.12 | 0.90 | 0.30 | 0.991 | Rb 62% |
| 41 | 1.90 to 2.15 | 0.82 | 0.30 | 0.991 | Rb 61% |
| 42 | 1.94 to 2.19 | 0.77 | 0.28 | 0.991 | Rb 62% |
| 43 | 1.98 to 2.20 | 0.79 | 0.28 | 0.991 | Rb 62% |
| 44 | 2.01 to 2.22 | 0.87 | 0.21 | 0.990 | Rb 60% |
| 45 | 2.04 to 2.25 | 0.85 | 0.22 | 0.990 | Rb 62% |
| 46 | 2.07 to 2.26 | 0.85 | 0.24 | 0.990 | Rb 60% |
| 47 | 2.10 to 2.30 | 0.80 | 0.27 | 0.990 | Rb 60% |
| 48 | 2.13 to 2.32 | 0.79 | 0.20 | 0.989 | Rb 59% |
| 49 | 2.18 to 2.35 | 0.89 | 0.20 | 0.989 | Rb 59% |
| 50 | 2.20 to 2.36 | 0.89 | 0.20 | 0.989 | Rb 59% |
| 51 | 2.24 to 2.38 | 0.89 | 0.21 | 0.989 | Rb 57% |
| 52 | 2.26 to 2.40 | 0.95 | 0.19 | 0.988 | Rb 60% |
| 53 | 2.29 to 2.43 | 0.92 | 0.22 | 0.988 | Rb 61% |
| 54 | 2.32 to 2.45 | 0.87 | 0.20 | 0.988 | Rb 59% |
| 55 | 2.33 to 2.47 | 0.87 | 0.19 | 0.988 | Rb 57% |
| 56 | 2.37 to 2.50 | 0.94 | 0.21 | 0.987 | Rb 56% |
| 57 | 2.39 to 2.52 | 0.97 | 0.21 | 0.987 | Rb 56% |
| 58 | 2.44 to 2.55 | 1.03 | 0.26 | 0.987 | Rb 54% |
| 59 | 2.46 to 2.56 | 0.97 | 0.28 | 0.987 | Rb 50% |
| 60 | 2.48 to 2.60 | 0.91 | 0.30 | 0.986 | Rb 46% |
| 61 | 2.50 to 2.70 | 0.92 | 0.25 | 0.986 | Rb 47% |
| 62 | 2.53 to 2.72 | 0.92 | 0.21 | 0.986 | Rb 47% |
| 63 | 2.55 to 2.73 | 0.96 | 0.19 | 0.985 | Rb 47% |
| 64 | 2.56 to 2.75 | 0.83 | 0.23 | 0.985 | Rb 48% |
| 65 | 2.60 to 2.86 | 0.84 | 0.22 | 0.985 | Rb 44% |
| 66 | 2.62 to 2.89 | 0.91 | 0.25 | 0.984 | Rb 40% |
| 67 | 2.66 to 2.91 | 0.84 | 0.21 | 0.984 | Sr 47% |
| 68 | 2.69 to 2.94 | 0.81 | 0.21 | 0.983 | Sr 47% |
| 69 | 2.70 to 3.07 | 1.05 | 0.14 | 0.982 | Sr 54% |
| 70 | 2.74 to 3.08 | 1.05 | 0.14 | 0.982 | Sr 54% |
| 71 | 2.78 to 3.11 | 1.04 | 0.14 | 0.982 | Sr 56% |
| 72 | 2.79 to 3.13 | 1.02 | 0.14 | 0.981 | Sr 58% |
| 73 | 2.82 to 3.17 | 1.04 | 0.14 | 0.981 | Sr 51% |
| 74 | 2.88 to 3.19 | 1.08 | 0.18 | 0.980 | Sr 52% |
| 75 | 2.93 to 3.23 | 1.03 | 0.24 | 0.980 | Sr 60% |
| 76 | 2.95 to 3.25 | 1.06 | 0.24 | 0.979 | Sr 58% |
| 77 | 3.01 to 3.31 | 0.89 | 0.21 | 0.978 | Sr 63% |
| 78 | 3.06 to 3.33 | 0.95 | 0.20 | 0.978 | Sr 61% |
| 79 | 3.10 to 3.39 | 0.88 | 0.17 | 0.977 | Sr 59% |
| 80 | 3.12 to 3.42 | 0.88 | 0.13 | 0.977 | Sr 57% |
| 81 | 3.28 to 3.47 | 0.91 | 0.12 | 0.976 | Sr 52% |
| 82 | 3.29 to 3.52 | 0.88 | 0.12 | 0.976 | Sr 54% |
| 83 | 3.33 to 3.58 | 0.87 | 0.11 | 0.975 | Sr 56% |
| 84 | 3.34 to 3.62 | 0.85 | 0.13 | 0.975 | Sr 55% |
| 85 | 3.51 to 3.70 | 1.10 | 0.15 | 0.973 | As 47% |
| 86 | 3.52 to 3.71 | 1.06 | 0.15 | 0.973 | As 49% |
| 87 | 3.58 to 3.77 | 0.99 | 0.14 | 0.972 | As 47% |
| 88 | 3.58 to 3.80 | 0.99 | 0.11 | 0.972 | As 48% |
| 89 | 3.64 to 3.86 | 1.01 | 0.13 | 0.971 | As 55% |
| 90 | 3.67 to 3.90 | 1.01 | 0.10 | 0.970 | As 57% |
| 91 | 3.71 to 3.99 | 0.94 | 0.10 | 0.969 | As 59% |
| 92 | 3.74 to 4.08 | 0.93 | 0.11 | 0.969 | As 55% |
| 93 | 3.87 to 4.15 | 0.87 | 0.10 | 0.967 | Sr 59% |
| 94 | 3.88 to 4.16 | 0.90 | 0.09 | 0.967 | Sr 56% |
| 95 | 3.90 to 4.21 | 0.91 | 0.14 | 0.967 | Sr 55% |
| 96 | 3.91 to 4.21 | 0.93 | 0.14 | 0.966 | Sr 53% |
| 97 | 3.99 to 4.23 | 0.98 | 0.14 | 0.965 | Sr 55% |
| 98 | 4.02 to 4.24 | 0.93 | 0.15 | 0.964 | Sr 57% |
| 99 | 4.03 to 4.29 | 0.97 | 0.16 | 0.964 | Sr 59% |
| 100 | 4.04 to 4.31 | 0.97 | 0.15 | 0.963 | Sr 58% |
| 101 | 4.09 to 4.33 | 0.99 | 0.18 | 0.963 | Sr 63% |
| 102 | 4.10 to 4.35 | 1.02 | 0.16 | 0.962 | Sr 60% |
| 103 | 4.15 to 4.46 | 0.96 | 0.12 | 0.961 | Sr 72% |
| 104 | 4.18 to 4.47 | 0.99 | 0.11 | 0.961 | Sr 69% |
| 105 | 4.24 to 4.52 | 1.13 | 0.09 | 0.960 | Sr 72% |
| 106 | 4.25 to 4.52 | 1.12 | 0.11 | 0.959 | Sr 73% |
| 107 | 4.27 to 4.68 | 1.06 | 0.20 | 0.958 | Sr 74% |
| 108 | 4.30 to 4.68 | 1.05 | 0.17 | 0.958 | Sr 69% |
| 109 | 4.83 to 4.97 | 0.91 | 0.19 | 0.951 | Sr 93% |
| 110 | 4.83 to 4.97 | 0.91 | 0.20 | 0.950 | Sr 93% |
| 111 | 4.86 to 5.15 | 0.87 | 0.25 | 0.948 | Sr 93% |
| 112 | 4.87 to 5.16 | 0.88 | 0.25 | 0.948 | Sr 92% |
| 113 | 5.05 to 5.55 | 0.71 | 0.05 | 0.943 | Sr 94% |
| 114 | 5.06 to 5.55 | 0.71 | 0.04 | 0.943 | Sr 94% |
| 115 | 5.16 to 5.59 | 0.70 | 0.08 | 0.941 | Sr 96% |
| 116 | 5.16 to 5.59 | 0.70 | 0.08 | 0.941 | Sr 95% |
| 117 | 5.44 to 5.68 | 0.59 | 0.10 | 0.937 | Sr 94% |
| 118 | 5.46 to 5.69 | 0.60 | 0.09 | 0.937 | Sr 93% |
| 119 | 5.60 to 5.79 | 0.63 | 0.07 | 0.934 | Sr 96% |
| 120 | 5.62 to 5.79 | 0.63 | 0.07 | 0.934 | Sr 95% |
| 121 | 6.82 to 8.60 | 1.80 | 0.51 | 0.877 | N 91% |
| 122 | 6.83 to 8.60 | 1.79 | 0.52 | 0.877 | N 91% |
| 123 | 7.13 to 8.80 | 1.47 | 0.45 | 0.868 | N 94% |
| 124 | 7.15 to 8.80 | 1.46 | 0.45 | 0.867 | N 94% |
| 125 | 7.69 to 9.05 | 1.36 | 0.29 | 0.860 | N 95% |
| 126 | 7.70 to 9.05 | 1.34 | 0.28 | 0.859 | N 95% |
| 127 | 8.14 to 9.22 | 1.28 | 0.28 | 0.853 | N 95% |
| 128 | 8.14 to 9.22 | 1.28 | 0.29 | 0.853 | N 95% |
| 129 | 8.64 to 9.86 | 1.20 | 0.36 | 0.838 | N 93% |
| 130 | 8.64 to 9.87 | 1.18 | 0.34 | 0.837 | N 94% |
| 131 | 9.12 to 10.08 | 1.09 | 0.27 | 0.826 | N 94% |
| 132 | 9.12 to 10.08 | 1.09 | 0.27 | 0.826 | N 94% |
| 133 | 10.46 to 11.10 | 0.67 | 0.04 | 0.789 | N 91% |
| 134 | 10.47 to 11.21 | 0.67 | 0.05 | 0.788 | N 91% |
| 135 | 10.57 to 11.59 | 0.76 | 0.04 | 0.776 | N 91% |
| 136 | 10.58 to 11.77 | 0.74 | 0.06 | 0.774 | N 91% |
| 137 | 11.53 to 12.31 | 0.69 | 0.07 | 0.743 | N 93% |
| 138 | 11.63 to 12.40 | 0.69 | 0.06 | 0.739 | N 93% |
| 139 | 12.44 to 12.78 | 0.70 | 0.02 | 0.720 | N 95% |
| 140 | 12.45 to 12.82 | 0.69 | 0.03 | 0.719 | N 95% |
| 141 | 13.20 to 13.33 | 0.65 | 0.02 | 0.696 | N 97% |
| 142 | 13.21 to 13.40 | 0.65 | 0.03 | 0.695 | N 97% |
| 143 | 13.36 to 13.57 | 0.63 | 0.01 | 0.690 | N 97% |
| 144 | 13.37 to 13.65 | 0.63 | 0.01 | 0.689 | N 96% |

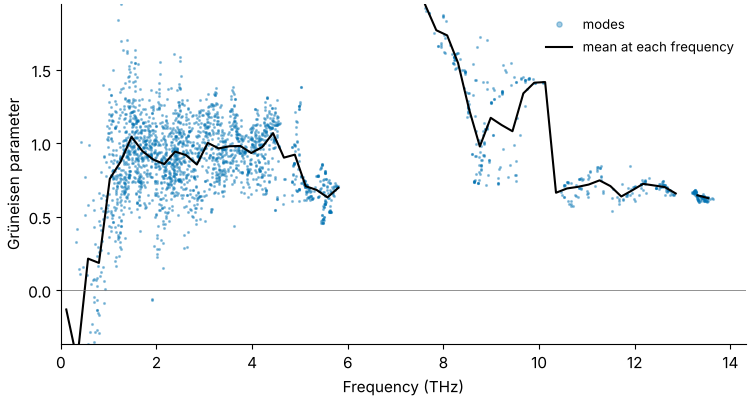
The volume Grüneisen parameters of 2,500 modes of S2 picked at random from the mesh, of which 35 lie outside the plot. A positive one softens as the crystal swells. Modes with a negative one hold 1.3% of the heat capacity at 300 K.

#### Expansion to first order

Warming at a fixed cell builds up a thermal pressure, positive in compression, whose slope with temperature is Σ c·γᵢ/V over the modes, where c is a mode's heat capacity. Letting the cell yield turns that into α = S·Σ c·γ/V. At 300 K, Cv = 2.8472 k per atom and V = 33.730 Å³ per atom, so Cv/V = 1.1654 MPa/K.

| Direction | γ, weighted by heat capacity | Thermal pressure's slope (MPa/K) | α (10⁻⁶/K) |
| --- | --- | --- | --- |
| xx | 1.036 | 1.207 | 11.70 |
| yy | 0.956 | 1.114 | 20.63 |
| zz | 0.745 | 0.868 | 19.08 |
| yz | 0.127 | 0.148 | 22.34 |
| xz | 0.000 | 0.000 | 0.00 |
| xy | 0.000 | 0.000 | 0.00 |

The first three add up to a volume coefficient of 51.4×10⁻⁶/K, and the shears are engineering strains. The tensor's principal values are 8.7, 11.7, 31.1×10⁻⁶/K. Zero-point motion alone swells the static cell by 0.51% in volume. The heat capacity at constant pressure adds T·V·α·C·α, which is 0.0418 k per atom at 300 K.

| T (K) | γ = αBV/Cv | α along a (10⁻⁶/K) | along b | along c | α volume | Volume over the static one (%) | Cp (J/(K mol of atoms)) |
| --- | --- | --- | --- | --- | --- | --- | --- |
| 30 | 0.699 | 8.87 | −0.02 | 6.46 | 13.86 | 0.520 | 6.924 |
| 40 | 0.733 | 11.26 | 0.98 | 10.05 | 20.64 | 0.538 | 9.828 |
| 50 | 0.750 | 12.84 | 2.16 | 12.84 | 26.11 | 0.561 | 12.159 |
| 75 | 0.765 | 15.04 | 4.92 | 16.99 | 35.18 | 0.639 | 16.086 |
| 100 | 0.767 | 16.34 | 7.02 | 18.89 | 40.44 | 0.734 | 18.462 |
| 125 | 0.766 | 17.35 | 8.50 | 19.84 | 43.81 | 0.840 | 20.050 |
| 150 | 0.765 | 18.17 | 9.51 | 20.36 | 46.10 | 0.952 | 21.175 |
| 200 | 0.761 | 19.36 | 10.71 | 20.86 | 48.91 | 1.191 | 22.620 |
| 250 | 0.759 | 20.13 | 11.34 | 21.09 | 50.47 | 1.439 | 23.473 |
| 300 | 0.758 | 20.63 | 11.70 | 21.20 | 51.40 | 1.694 | 24.020 |
| 350 | 0.757 | 20.96 | 11.93 | 21.27 | 52.01 | 1.953 | 24.399 |
| 400 | 0.756 | 21.20 | 12.08 | 21.31 | 52.42 | 2.214 | 24.677 |
| 450 | 0.755 | 21.36 | 12.18 | 21.34 | 52.71 | 2.477 | 24.893 |
| 500 | 0.755 | 21.49 | 12.26 | 21.36 | 52.92 | 2.741 | 25.069 |
| 600 | 0.755 | 21.65 | 12.35 | 21.39 | 53.19 | 3.272 | 25.346 |
| 700 | 0.754 | 21.76 | 12.41 | 21.40 | 53.37 | 3.804 | 25.566 |
| 800 | 0.754 | 21.83 | 12.45 | 21.41 | 53.48 | 4.339 | 25.755 |
| 900 | 0.754 | 21.88 | 12.48 | 21.42 | 53.56 | 4.874 | 25.925 |

Under 30 K the mesh is too coarse for the few modes that count. By 1000 K the strain from warming has passed 1.7% in the mean or 3% in one direction, and a theory of first order gives no value.

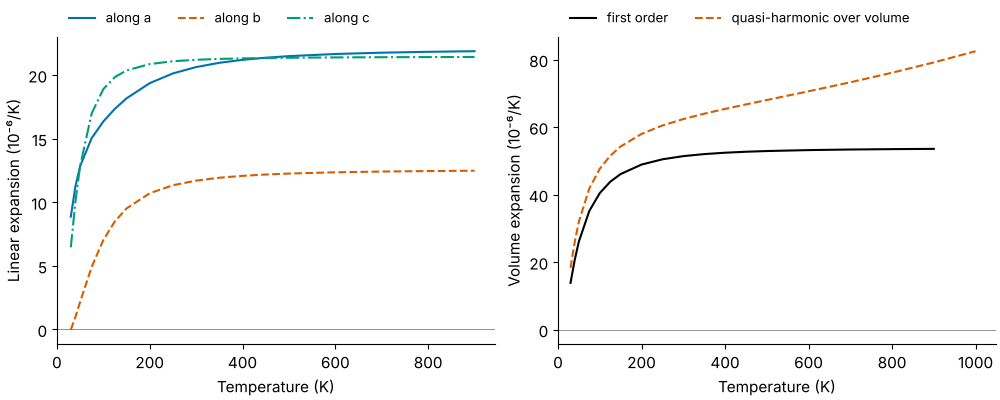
The coefficients of thermal expansion of S2, along the conventional cell's axes to first order (left) and of its volume (right). The first-order curves end before the strain from warming passes 1.7% in the mean or 3% in one direction. The quasi-harmonic curve ends where its least free energy leaves the volumes in the fit, or at 1,000 K.

#### The quasi-harmonic approximation over volume

At each of these volumes the cell's shape and the atoms were relaxed in the static potential, and the phonons were calculated again. Energies are in meV per atom, the static one being measured from the static minimum.

| Change (%) | Volume (Å³/atom) | Static energy | Static pressure (GPa) | Lowest mode (THz) | Mean (THz) | Phonons' free energy at 0 K | 300 K | 600 K | 900 K | In the fit |
| --- | --- | --- | --- | --- | --- | --- | --- | --- | --- | --- |
| −3.5 | 32.550 | 2.17 | 0.616 | 0.14 | 4.177 | 25.91 | −48.88 | −208.67 | −408.30 | yes |
| −2.0 | 33.056 | 0.66 | 0.333 | 0.14 | 4.133 | 25.64 | −49.77 | −210.37 | −410.84 | yes |
| −1.0 | 33.393 | 0.17 | 0.146 | 0.15 | 4.099 | 25.43 | −50.54 | −211.87 | −413.07 | yes |
| 0.0 | 33.730 | 0.00 | 0.000 | 0.14 | 4.073 | 25.27 | −51.13 | −213.01 | −414.77 | yes |
| 1.0 | 34.067 | 0.19 | −0.176 | 0.14 | 4.040 | 25.07 | −51.85 | −214.41 | −416.86 | yes |
| 2.0 | 34.405 | 0.74 | −0.352 | 0.14 | 4.007 | 24.86 | −52.59 | −215.84 | −418.99 | yes |
| 3.5 | 34.911 | 2.26 | −0.604 | 0.14 | 3.959 | 24.56 | −53.67 | −217.94 | −422.12 | yes |
| 5.0 | 35.417 | 4.54 | −0.837 | 0.14 | 3.910 | 24.26 | −54.83 | −220.19 | −425.47 | yes |
| 7.0 | 36.091 | 8.65 | −1.110 | 0.13 | 3.851 | 23.89 | −56.22 | −222.89 | −429.50 | yes |
| 9.5 | 36.934 | 15.23 | −1.370 | 0.12 | 3.788 | 23.50 | −57.97 | −226.31 | −434.61 | yes |

The static energy is fitted by a third-order Birch–Murnaghan curve, which gives the calculated pressures within 0.06 GPa, and the phonons' free energy by a parabola, which misses it at 300 K by at most 0.095 meV per atom. Their sum F is least at the equilibrium volume. There B = V·∂²F/∂V², α = (∂s/∂V)/B with s the entropy, and Cp = Cv + T·V·B·α².

| T (K) | Volume (Å³/atom) | B (GPa) | α volume (10⁻⁶/K) | The same to first order | Cp (J/(K mol of atoms)) |
| --- | --- | --- | --- | --- | --- |
| 0 | 33.8705 | 17.4 | 0.0 | 0.0 | 0.000 |
| 50 | 33.8946 | 17.4 | 32.0 | 26.1 | 12.217 |
| 75 | 33.9264 | 17.3 | 41.8 | 35.2 | 16.145 |
| 100 | 33.9648 | 17.2 | 47.7 | 40.4 | 18.522 |
| 125 | 34.0064 | 17.1 | 51.5 | 43.8 | 20.112 |
| 150 | 34.0514 | 17.0 | 54.3 | 46.1 | 21.238 |
| 200 | 34.1479 | 16.8 | 58.0 | 48.9 | 22.686 |
| 250 | 34.2487 | 16.6 | 60.5 | 50.5 | 23.545 |
| 300 | 34.3550 | 16.4 | 62.4 | 51.4 | 24.103 |
| 350 | 34.4636 | 16.2 | 64.0 | 52.0 | 24.495 |
| 400 | 34.5754 | 16.0 | 65.4 | 52.4 | 24.791 |
| 450 | 34.6894 | 15.8 | 66.7 | 52.7 | 25.030 |
| 500 | 34.8067 | 15.6 | 68.0 | 52.9 | 25.233 |
| 600 | 35.0490 | 15.2 | 70.6 | 53.2 | 25.578 |
| 700 | 35.3011 | 14.8 | 73.3 | 53.4 | 25.887 |
| 800 | 35.5664 | 14.4 | 76.1 | 53.5 | 26.188 |
| 900 | 35.8437 | 13.9 | 79.2 | 53.6 | 26.497 |
| 1000 | 36.1342 | 13.5 | 82.5 | none | 26.824 |

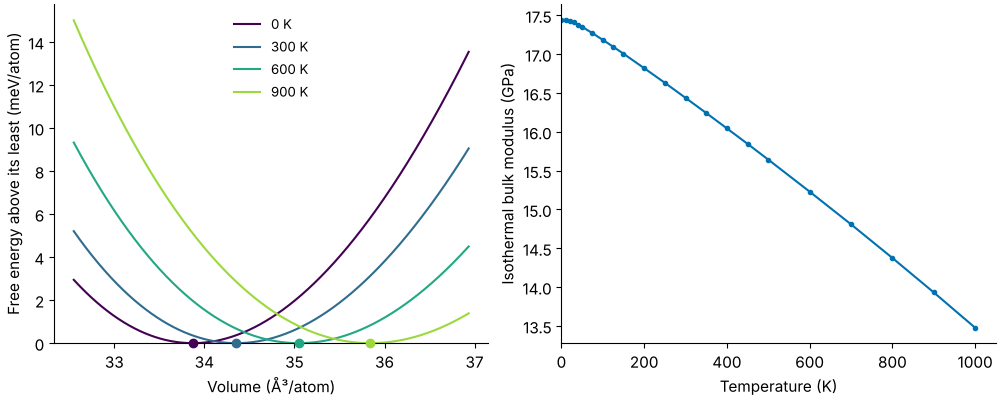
The fitted quasi-harmonic free energy of S2 against volume, each curve measured from its own lowest value, with a dot on each minimum that lies inside the range (left). The bulk modulus is the curvature at the minimum (right).

#### Error bars

The first-order calculation was repeated with a supercell of 576 atoms, a mesh of 12×4×2 and strains of ±1.0%. Its lowest mode is 0.25 THz. At 300 K the two runs give the following.

| Run | α along a (10⁻⁶/K) | along b | along c | α volume | γ = αBV/Cv | Static B (GPa) | Cp (J/(K mol of atoms)) | Entropy (J/(K mol of atoms)) |
| --- | --- | --- | --- | --- | --- | --- | --- | --- |
| Main | 20.63 | 11.70 | 21.20 | 51.40 | 0.76 | 17.18 | 24.02 | 42.76 |
| Repeated | 17.04 | 12.32 | 23.33 | 50.97 | 0.74 | 16.91 | 24.00 | 42.76 |

The fit over volume was repeated without an outer volume.

| Fit | B (GPa) | α volume (10⁻⁶/K) |
| --- | --- | --- |
| All volumes | 16.44 | 62.38 |
| Without the smallest | 16.93 | 61.59 |
| Without the largest | 16.38 | 63.10 |

| Value | Source | Arithmetic | Change |
| --- | --- | --- | --- |
| Volume expansion, first order (10⁻⁶/K) | supercell, mesh and strain | 50.97 − 51.40 | −0.43 |
| Volume expansion, first order (10⁻⁶/K) | the two theories | 62.38 − 51.40 | 10.98 |
| Volume expansion, quasi-harmonic over volume (10⁻⁶/K) | the two theories | 51.40 − 62.38 | −10.98 |
| Volume expansion, quasi-harmonic over volume (10⁻⁶/K) | the fit's range | 61.59 − 62.38 | −0.79 |
| Grüneisen parameter, αBV/Cv | supercell, mesh and strain | 0.74 − 0.76 | −0.02 |
| Grüneisen parameter, αBV/Cv | the two theories | 10.98 × 0.0147, which is BV/Cv in 10⁶ K | 0.16 |
| Cp (J/(K mol of atoms)) | supercell, mesh and strain | 24.00 − 24.02 | −0.02 |
| Cp (J/(K mol of atoms)) | the expansion's bar | 2 × 10.99/51.40 × 0.35, which is Cp − Cv | 0.15 |
| Vibrational entropy (J/(K mol of atoms)) | supercell, mesh and strain | 42.76 − 42.76 | 0.00 |
| Static bulk modulus (GPa) | supercell, mesh and strain | 16.91 − 17.18 | −0.27 |
| Bulk modulus, quasi-harmonic over volume (GPa) | the fit's range | 16.93 − 16.44 | 0.49 |

A value's bar is the root of the sum of the squares of its changes, and at least one in the last place that is printed.

### The polymorph's values

| At 300 K | Value | Error bar | The bar covers |
| --- | --- | --- | --- |
| Volume expansion, first order (10⁻⁶/K) | 51.4 | ±11.0 | supercell, mesh and strain; the two theories |
| Volume expansion, quasi-harmonic over volume (10⁻⁶/K) | 62.4 | ±11.0 | the two theories; the fit's range |
| Grüneisen parameter, αBV/Cv | 0.76 | ±0.16 | supercell, mesh and strain; the two theories |
| Cp (J/(K mol of atoms)) | 24.02 | ±0.15 | supercell, mesh and strain; the expansion's bar |
| Vibrational entropy (J/(K mol of atoms)) | 42.76 | ±0.01 | supercell, mesh and strain |
| Static bulk modulus (GPa) | 17.2 | ±0.3 | supercell, mesh and strain |
| Bulk modulus, quasi-harmonic over volume (GPa) | 16.4 | ±0.5 | the fit's range |
| Cp (J/(g K)) | 0.331 | ±0.002 | supercell, mesh and strain; the expansion's bar |
| Debye temperature of the hot limit, from the mean square frequency (K) | 320 | not calculated | nothing |

The linear expansion of S2 at 300 K, to first order and in 10⁻⁶/K, is:

| Run | Along a | Along b | Along c | Least principal value | Middle | Greatest |
| --- | --- | --- | --- | --- | --- | --- |
| Main | 20.6 | 11.7 | 21.2 | 8.7 | 11.7 | 31.1 |
| Repeated with other settings | 17.0 | 12.3 | 23.3 | 9.7 | 12.3 | 28.9 |

As a test, six supercells were drawn from the harmonic phonons' own distribution of displacements, with zero-point motion. This is the rms force that the harmonic constants miss in them, as a share of the whole, at the first of 100, 300 and 600 K where it passes 40%. The test's supercell is smaller than the phonons', and has harmonic constants of its own. A large share need not shift an element's mean frequency much.

| T (K) | All atoms of S2 | N | As | Rb | Sr |
| --- | --- | --- | --- | --- | --- |
| 600 | 36% | 35% | 39% | 42% | 32% |

No bar covers anharmonicity beyond the quasi-harmonic level or the functional's error. For Rb in S2 42% of the rms force isn't harmonic at 600 K, so that element's motion is rough from there. No separate long-range electric term is added to the phonons, so the splitting of longitudinal from transverse optical modes is missing at Γ and rough near it. Values above room temperature assume that the phase survives.

The route over volume fits a parabola to the phonons' free energy and entropy. On the same volumes, other polynomials give:

| T (K) | Fit | Volume expansion (10⁻⁶/K) | Bulk modulus (GPa) |
| --- | --- | --- | --- |
| 900 | Parabola, as above | 79.2 | 13.9 |
| 900 | Cubic | 67.2 | 16.4 |
| 900 | Quartic | 67.5 | 16.2 |

So these quasi-harmonic values hang on the fit's order, which no bar covers. The higher orders also follow the noise more, so they don't replace the parabola's.

## Thermal conductivity of the lattice of polymorph S2

The phonons here are calculated in the learned interatomic potential that was used for the structure search.

Phonons carry heat in two ways. Each mode travels as a particle until it is scattered, which gives κ = Σ c·v·v·τ/V from its heat capacity c, group velocity v and lifetime τ. Where branches lie closer together than their widths, heat also passes between them like a wave. That second part, the coherence, comes from the terms of the Green–Kubo formula that join two different branches at one wave vector, each weighted by a Lorentzian of their difference in frequency with the sum of their widths. It is negligible in simple crystals, but its share grows with temperature, and it can dominate in large or soft cells. Both need the modes' widths, and so the cubic part of the energy.

### Polymorph S2

The structure (48 atoms in the primitive cell) is at rest in the potential, and its harmonic constants come from a supercell of 1152 atoms.

#### How anharmonic it is

Six supercells were drawn at each temperature from the harmonic phonons' own distribution of displacements, with zero-point motion and without modes under 0.3 THz. The measure is the rms of the force that the harmonic constants miss, over the rms of the whole force. The test's supercell is smaller than the phonons', and has harmonic constants of its own. Perturbation theory is taken here to be rough where that passes 0.4.

| T (K) | All atoms | N | As | Rb | Sr |
| --- | --- | --- | --- | --- | --- |
| 100 | 0.179 | 0.170 | 0.159 | 0.186 | 0.190 |
| 300 | 0.252 | 0.243 | 0.284 | 0.289 | 0.239 |
| 600 | 0.355 | 0.346 | 0.393 | 0.421 | 0.324 |

#### Third-order force constants

Each atom of the primitive cell was moved by ±0.03 Å along each axis, together with each atom within 6.83 Å of it, in a supercell of 192 atoms. That took 70,560 supercells. From the force F on a third atom, Φ = −[F(+,+) − F(+,−) − F(−,+) + F(−,−)]/(4h²), where h is the step. The constants were kept for the 40,512 ordered sets of three atoms, the first in the primitive cell, that all lie within that range of one another. They should not depend on the order of the three, and averaging over the orders changed them by 1.51%. They should also sum to zero over any one atom, since moving the whole crystal costs nothing. The cut-off breaks that rule slightly, and restoring it changed them by 0.98%.

#### Widths

A mode decays into two others, or merges with one, at a rate given by the golden rule, and its width is that rate over 2π. The sum runs over a mesh of 120 wave vectors, of which 42 are distinct, with tetrahedra for the conservation of energy. Natural isotopes add a width that doesn't depend on temperature. Widths here are full widths in THz, and a lifetime is τ = 1/(2π × width). These are the optical modes at Γ. The rule fails for a mode that is wider than its frequency, and overstates the isotopes' width in a flat branch. No separate long-range electric term is added to the phonons, so the splitting of longitudinal from transverse optical modes is missing at Γ and rough near it.

| Mode | THz | Width at 100 K | 300 K | 600 K | From isotopes | Lifetime at 300 K (ps) |
| --- | --- | --- | --- | --- | --- | --- |
| 4 | 0.35 | 0.0023 | 0.0074 | 0.0149 | 0.0000 | 21.5 |
| 5 | 0.58 | 0.0040 | 0.0130 | 0.0262 | 0.0000 | 12.2 |
| 6 | 0.73 | 0.0144 | 0.0455 | 0.0916 | 0.0001 | 3.49 |
| 7 | 0.76 | 0.0049 | 0.0162 | 0.0326 | 0.0000 | 9.83 |
| 8 | 0.89 | 0.0101 | 0.0327 | 0.0659 | 0.0000 | 4.87 |
| 9 | 0.96 | 0.0083 | 0.0274 | 0.0555 | 0.0000 | 5.80 |
| 10 | 1.06 | 0.0073 | 0.0244 | 0.0494 | 0.0001 | 6.50 |
| 11 | 1.15 | 0.0197 | 0.0636 | 0.1282 | 0.0001 | 2.50 |
| 12 | 1.15 | 0.0102 | 0.0326 | 0.0656 | 0.0001 | 4.87 |
| 13 | 1.16 | 0.0076 | 0.0254 | 0.0515 | 0.0001 | 6.24 |
| 14 | 1.20 | 0.0108 | 0.0353 | 0.0712 | 0.0001 | 4.49 |
| 15 | 1.22 | 0.0208 | 0.0671 | 0.1353 | 0.0001 | 2.37 |
| 16 | 1.24 | 0.0095 | 0.0314 | 0.0635 | 0.0001 | 5.05 |
| 17 | 1.27 | 0.0076 | 0.0252 | 0.0509 | 0.0001 | 6.30 |
| 18 | 1.33 | 0.0101 | 0.0329 | 0.0663 | 0.0004 | 4.78 |
| 19 | 1.41 | 0.0113 | 0.0365 | 0.0735 | 0.0003 | 4.32 |
| 20 | 1.44 | 0.0206 | 0.0667 | 0.1345 | 0.0007 | 2.36 |
| 21 | 1.44 | 0.0180 | 0.0578 | 0.1165 | 0.0007 | 2.72 |
| 22 | 1.45 | 0.0154 | 0.0491 | 0.0989 | 0.0002 | 3.22 |
| 23 | 1.46 | 0.0077 | 0.0254 | 0.0512 | 0.0002 | 6.23 |
| 24 | 1.53 | 0.0108 | 0.0349 | 0.0704 | 0.0007 | 4.46 |
| 25 | 1.53 | 0.0173 | 0.0553 | 0.1115 | 0.0005 | 2.85 |
| 26 | 1.55 | 0.0186 | 0.0603 | 0.1214 | 0.0005 | 2.62 |
| 27 | 1.57 | 0.0067 | 0.0219 | 0.0443 | 0.0008 | 6.99 |
| 28 | 1.59 | 0.0116 | 0.0384 | 0.0777 | 0.0003 | 4.11 |
| 29 | 1.62 | 0.0126 | 0.0405 | 0.0816 | 0.0002 | 3.91 |
| 30 | 1.63 | 0.0123 | 0.0397 | 0.0802 | 0.0001 | 3.99 |
| 31 | 1.67 | 0.0121 | 0.0396 | 0.0799 | 0.0004 | 3.98 |
| 32 | 1.74 | 0.0164 | 0.0538 | 0.1088 | 0.0002 | 2.95 |
| 33 | 1.76 | 0.0194 | 0.0621 | 0.1249 | 0.0003 | 2.55 |
| 34 | 1.76 | 0.0101 | 0.0335 | 0.0676 | 0.0003 | 4.72 |
| 35 | 1.79 | 0.0129 | 0.0414 | 0.0833 | 0.0005 | 3.81 |
| 36 | 1.82 | 0.0177 | 0.0572 | 0.1153 | 0.0002 | 2.77 |
| 37 | 1.84 | 0.0046 | 0.0149 | 0.0301 | 0.0001 | 10.6 |
| 38 | 1.85 | 0.0168 | 0.0549 | 0.1112 | 0.0003 | 2.88 |
| 39 | 1.85 | 0.0151 | 0.0492 | 0.0992 | 0.0001 | 3.22 |
| 40 | 1.90 | 0.0142 | 0.0450 | 0.0906 | 0.0003 | 3.51 |
| 41 | 1.90 | 0.0100 | 0.0317 | 0.0638 | 0.0001 | 5.00 |
| 42 | 1.93 | 0.0305 | 0.0955 | 0.1924 | 0.0002 | 1.66 |
| 43 | 1.98 | 0.0214 | 0.0663 | 0.1330 | 0.0002 | 2.40 |
| 44 | 2.01 | 0.0133 | 0.0438 | 0.0888 | 0.0002 | 3.61 |
| 45 | 2.06 | 0.0138 | 0.0436 | 0.0878 | 0.0003 | 3.62 |
| 46 | 2.07 | 0.0143 | 0.0459 | 0.0928 | 0.0003 | 3.44 |
| 47 | 2.13 | 0.0156 | 0.0500 | 0.1008 | 0.0003 | 3.17 |
| 48 | 2.14 | 0.0387 | 0.1190 | 0.2387 | 0.0005 | 1.33 |
| 49 | 2.18 | 0.0171 | 0.0547 | 0.1101 | 0.0004 | 2.89 |
| 50 | 2.20 | 0.0200 | 0.0631 | 0.1271 | 0.0004 | 2.50 |
| 51 | 2.26 | 0.0127 | 0.0411 | 0.0830 | 0.0003 | 3.85 |
| 52 | 2.28 | 0.0308 | 0.0958 | 0.1923 | 0.0001 | 1.66 |
| 53 | 2.30 | 0.0315 | 0.0970 | 0.1947 | 0.0008 | 1.63 |
| 54 | 2.37 | 0.0253 | 0.0776 | 0.1557 | 0.0004 | 2.04 |
| 55 | 2.38 | 0.0234 | 0.0725 | 0.1456 | 0.0003 | 2.19 |
| 56 | 2.44 | 0.0303 | 0.0932 | 0.1872 | 0.0002 | 1.70 |
| 57 | 2.45 | 0.0191 | 0.0600 | 0.1206 | 0.0002 | 2.64 |
| 58 | 2.45 | 0.0271 | 0.0830 | 0.1666 | 0.0008 | 1.90 |
| 59 | 2.46 | 0.0373 | 0.1139 | 0.2284 | 0.0005 | 1.39 |
| 60 | 2.49 | 0.0209 | 0.0678 | 0.1368 | 0.0004 | 2.34 |
| 61 | 2.54 | 0.0407 | 0.1250 | 0.2508 | 0.0003 | 1.27 |
| 62 | 2.56 | 0.0372 | 0.1144 | 0.2298 | 0.0006 | 1.38 |
| 63 | 2.59 | 0.0232 | 0.0720 | 0.1444 | 0.0004 | 2.20 |
| 64 | 2.61 | 0.0361 | 0.1114 | 0.2238 | 0.0007 | 1.42 |
| 65 | 2.63 | 0.0245 | 0.0750 | 0.1506 | 0.0004 | 2.11 |
| 66 | 2.65 | 0.0518 | 0.1580 | 0.3167 | 0.0006 | 1.00 |
| 67 | 2.66 | 0.0491 | 0.1486 | 0.2975 | 0.0001 | 1.07 |
| 68 | 2.68 | 0.0474 | 0.1452 | 0.2912 | 0.0003 | 1.09 |
| 69 | 2.70 | 0.0458 | 0.1381 | 0.2765 | 0.0007 | 1.15 |
| 70 | 2.75 | 0.0411 | 0.1235 | 0.2473 | 0.0001 | 1.29 |
| 71 | 2.77 | 0.0472 | 0.1428 | 0.2859 | 0.0001 | 1.11 |
| 72 | 2.83 | 0.0402 | 0.1206 | 0.2415 | 0.0004 | 1.32 |
| 73 | 2.89 | 0.0234 | 0.0706 | 0.1413 | 0.0001 | 2.25 |
| 74 | 2.90 | 0.0586 | 0.1743 | 0.3485 | 0.0003 | 0.911 |
| 75 | 2.92 | 0.0256 | 0.0771 | 0.1543 | 0.0001 | 2.06 |
| 76 | 2.95 | 0.0470 | 0.1400 | 0.2800 | 0.0001 | 1.14 |
| 77 | 2.99 | 0.0310 | 0.0931 | 0.1863 | 0.0003 | 1.70 |
| 78 | 3.09 | 0.0372 | 0.1184 | 0.2397 | 0.0002 | 1.34 |
| 79 | 3.10 | 0.0328 | 0.0989 | 0.1983 | 0.0002 | 1.61 |
| 80 | 3.12 | 0.0305 | 0.0977 | 0.1979 | 0.0002 | 1.63 |
| 81 | 3.38 | 0.0440 | 0.1321 | 0.2647 | 0.0003 | 1.20 |
| 82 | 3.39 | 0.0362 | 0.1094 | 0.2195 | 0.0002 | 1.45 |
| 83 | 3.57 | 0.0492 | 0.1446 | 0.2892 | 0.0003 | 1.10 |
| 84 | 3.61 | 0.0210 | 0.0656 | 0.1329 | 0.0003 | 2.42 |
| 85 | 3.62 | 0.0687 | 0.2012 | 0.4022 | 0.0002 | 0.790 |
| 86 | 3.70 | 0.0424 | 0.1262 | 0.2530 | 0.0001 | 1.26 |
| 87 | 3.79 | 0.0481 | 0.1410 | 0.2818 | 0.0001 | 1.13 |
| 88 | 3.79 | 0.0675 | 0.2000 | 0.4007 | 0.0001 | 0.795 |
| 89 | 3.85 | 0.0299 | 0.0961 | 0.1950 | 0.0001 | 1.65 |
| 90 | 3.85 | 0.0290 | 0.0943 | 0.1920 | 0.0001 | 1.69 |
| 91 | 3.89 | 0.0275 | 0.0921 | 0.1887 | 0.0004 | 1.72 |
| 92 | 3.92 | 0.0190 | 0.0698 | 0.1455 | 0.0014 | 2.24 |
| 93 | 3.94 | 0.0354 | 0.1053 | 0.2112 | 0.0007 | 1.50 |
| 94 | 4.05 | 0.0622 | 0.1819 | 0.3642 | 0.0001 | 0.874 |
| 95 | 4.08 | 0.0401 | 0.1166 | 0.2327 | 0.0004 | 1.36 |
| 96 | 4.09 | 0.0393 | 0.1140 | 0.2276 | 0.0004 | 1.39 |
| 97 | 4.09 | 0.0418 | 0.1210 | 0.2414 | 0.0004 | 1.31 |
| 98 | 4.15 | 0.0503 | 0.1445 | 0.2881 | 0.0001 | 1.10 |
| 99 | 4.25 | 0.0363 | 0.1057 | 0.2109 | 0.0010 | 1.49 |
| 100 | 4.25 | 0.0399 | 0.1157 | 0.2308 | 0.0012 | 1.36 |
| 101 | 4.31 | 0.0326 | 0.0951 | 0.1898 | 0.0015 | 1.65 |
| 102 | 4.31 | 0.0298 | 0.0871 | 0.1739 | 0.0030 | 1.77 |
| 103 | 4.46 | 0.0269 | 0.1099 | 0.2337 | 0.0007 | 1.44 |
| 104 | 4.47 | 0.0299 | 0.1199 | 0.2543 | 0.0005 | 1.32 |
| 105 | 4.54 | 0.0363 | 0.1173 | 0.2375 | 0.0010 | 1.35 |
| 106 | 4.54 | 0.0387 | 0.1243 | 0.2514 | 0.0009 | 1.27 |
| 107 | 4.72 | 0.0211 | 0.0734 | 0.1500 | 0.0000 | 2.17 |
| 108 | 4.72 | 0.0210 | 0.0729 | 0.1489 | 0.0000 | 2.18 |
| 109 | 4.78 | 0.0212 | 0.0801 | 0.1678 | 0.0000 | 1.99 |
| 110 | 4.78 | 0.0224 | 0.0832 | 0.1740 | 0.0000 | 1.91 |
| 111 | 5.02 | 0.0429 | 0.1626 | 0.3355 | 0.0008 | 0.974 |
| 112 | 5.02 | 0.0431 | 0.1633 | 0.3368 | 0.0008 | 0.970 |
| 113 | 5.09 | 0.0300 | 0.0931 | 0.1888 | 0.0027 | 1.66 |
| 114 | 5.10 | 0.0360 | 0.1092 | 0.2205 | 0.0034 | 1.41 |
| 115 | 5.15 | 0.0290 | 0.0849 | 0.1702 | 0.0012 | 1.85 |
| 116 | 5.16 | 0.0282 | 0.0830 | 0.1665 | 0.0015 | 1.88 |
| 117 | 5.45 | 0.0264 | 0.0797 | 0.1602 | 0.0030 | 1.92 |
| 118 | 5.48 | 0.0278 | 0.0833 | 0.1671 | 0.0069 | 1.76 |
| 119 | 5.62 | 0.0281 | 0.0861 | 0.1734 | 0.0065 | 1.72 |
| 120 | 5.64 | 0.0300 | 0.0906 | 0.1820 | 0.0066 | 1.64 |
| 121 | 6.79 | 0.2427 | 0.8409 | 1.7154 | 0.0000 | 0.189 |
| 122 | 6.80 | 0.2402 | 0.8337 | 1.7010 | 0.0000 | 0.191 |
| 123 | 7.40 | 0.1695 | 0.5159 | 1.0377 | 0.0004 | 0.308 |
| 124 | 7.40 | 0.1727 | 0.5237 | 1.0529 | 0.0004 | 0.304 |
| 125 | 7.63 | 0.1420 | 0.4273 | 0.8589 | 0.0002 | 0.372 |
| 126 | 7.64 | 0.1418 | 0.4259 | 0.8560 | 0.0002 | 0.373 |
| 127 | 8.20 | 0.1046 | 0.3096 | 0.6224 | 0.0013 | 0.512 |
| 128 | 8.20 | 0.1070 | 0.3169 | 0.6372 | 0.0013 | 0.500 |
| 129 | 8.63 | 0.0702 | 0.2234 | 0.4534 | 0.0005 | 0.711 |
| 130 | 8.63 | 0.0691 | 0.2216 | 0.4501 | 0.0005 | 0.716 |
| 131 | 9.52 | 0.1535 | 0.4901 | 0.9974 | 0.0009 | 0.324 |
| 132 | 9.53 | 0.1462 | 0.4533 | 0.9181 | 0.0008 | 0.350 |
| 133 | 10.60 | 0.1469 | 0.4034 | 0.8013 | 0.0023 | 0.392 |
| 134 | 10.68 | 0.1224 | 0.3358 | 0.6669 | 0.0019 | 0.471 |
| 135 | 11.20 | 0.1080 | 0.3292 | 0.6632 | 0.0002 | 0.483 |
| 136 | 11.21 | 0.1053 | 0.3178 | 0.6395 | 0.0003 | 0.500 |
| 137 | 11.70 | 0.1903 | 0.4632 | 0.9034 | 0.0003 | 0.343 |
| 138 | 12.42 | 0.2082 | 0.4574 | 0.8777 | 0.0000 | 0.348 |
| 139 | 12.77 | 0.1442 | 0.3125 | 0.5980 | 0.0019 | 0.506 |
| 140 | 12.82 | 0.1465 | 0.3165 | 0.6054 | 0.0000 | 0.503 |
| 141 | 13.31 | 0.1594 | 0.3394 | 0.6472 | 0.0208 | 0.442 |
| 142 | 13.33 | 0.1389 | 0.2981 | 0.5690 | 0.0080 | 0.520 |
| 143 | 13.52 | 0.2327 | 0.4952 | 0.9439 | 0.0052 | 0.318 |
| 144 | 13.67 | 0.2454 | 0.5192 | 0.9885 | 0.0000 | 0.307 |

Over the whole mesh at 300 K, with the branches numbered by frequency and the means weighted by heat capacity:

| Branch | Mean THz | Heat capacity (kJ/(m³ K)) | Mean speed (km/s) | Mean width (THz) | Particle conductivity (mW/(m K)) |
| --- | --- | --- | --- | --- | --- |
| 1 | 0.64 | 8.4 | 0.657 | 0.0373 | 45.4 |
| 2 | 0.72 | 8.4 | 0.754 | 0.0342 | 61.7 |
| 3 | 0.81 | 8.4 | 0.657 | 0.0326 | 20.9 |
| 4 | 0.86 | 8.5 | 0.755 | 0.0325 | 29.0 |
| 5 | 0.91 | 8.5 | 0.567 | 0.0350 | 11.4 |
| 6 | 0.97 | 8.5 | 0.666 | 0.0342 | 15.2 |
| 7 | 1.02 | 8.5 | 0.656 | 0.0364 | 13.4 |
| 8 | 1.06 | 8.5 | 0.684 | 0.0358 | 13.9 |
| 9 | 1.12 | 8.5 | 0.454 | 0.0410 | 4.8 |
| 10 | 1.16 | 8.5 | 0.583 | 0.0430 | 10.0 |
| 11 | 1.20 | 8.5 | 0.435 | 0.0487 | 3.7 |
| 12 | 1.24 | 8.5 | 0.465 | 0.0481 | 4.0 |
| 13 | 1.28 | 8.5 | 0.375 | 0.0482 | 2.7 |
| 14 | 1.30 | 8.5 | 0.362 | 0.0477 | 2.4 |
| 15 | 1.34 | 8.5 | 0.342 | 0.0504 | 2.0 |
| 16 | 1.36 | 8.5 | 0.319 | 0.0494 | 1.4 |
| 17 | 1.39 | 8.5 | 0.351 | 0.0486 | 1.8 |
| 18 | 1.41 | 8.5 | 0.276 | 0.0491 | 1.1 |
| 19 | 1.44 | 8.5 | 0.304 | 0.0441 | 1.4 |
| 20 | 1.47 | 8.5 | 0.272 | 0.0462 | 1.0 |
| 21 | 1.49 | 8.5 | 0.247 | 0.0477 | 0.8 |
| 22 | 1.51 | 8.5 | 0.272 | 0.0456 | 1.0 |
| 23 | 1.54 | 8.5 | 0.322 | 0.0480 | 1.3 |
| 24 | 1.56 | 8.5 | 0.279 | 0.0468 | 1.0 |
| 25 | 1.59 | 8.5 | 0.313 | 0.0469 | 1.3 |
| 26 | 1.61 | 8.5 | 0.301 | 0.0469 | 1.2 |
| 27 | 1.63 | 8.5 | 0.308 | 0.0459 | 1.4 |
| 28 | 1.65 | 8.5 | 0.320 | 0.0404 | 1.5 |
| 29 | 1.68 | 8.5 | 0.369 | 0.0424 | 2.1 |
| 30 | 1.70 | 8.5 | 0.332 | 0.0415 | 1.5 |
| 31 | 1.73 | 8.5 | 0.313 | 0.0486 | 1.2 |
| 32 | 1.76 | 8.5 | 0.382 | 0.0480 | 1.7 |
| 33 | 1.79 | 8.5 | 0.358 | 0.0496 | 1.6 |
| 34 | 1.82 | 8.5 | 0.367 | 0.0504 | 1.5 |
| 35 | 1.85 | 8.5 | 0.312 | 0.0522 | 1.1 |
| 36 | 1.88 | 8.5 | 0.319 | 0.0525 | 1.2 |
| 37 | 1.91 | 8.5 | 0.334 | 0.0492 | 1.4 |
| 38 | 1.94 | 8.5 | 0.340 | 0.0516 | 1.4 |
| 39 | 1.97 | 8.5 | 0.348 | 0.0517 | 1.5 |
| 40 | 2.00 | 8.5 | 0.336 | 0.0526 | 1.3 |
| 41 | 2.04 | 8.5 | 0.377 | 0.0519 | 1.6 |
| 42 | 2.07 | 8.5 | 0.326 | 0.0524 | 1.3 |
| 43 | 2.10 | 8.4 | 0.348 | 0.0564 | 1.5 |
| 44 | 2.13 | 8.4 | 0.365 | 0.0558 | 1.3 |
| 45 | 2.16 | 8.4 | 0.327 | 0.0570 | 1.1 |
| 46 | 2.19 | 8.4 | 0.363 | 0.0558 | 1.4 |
| 47 | 2.22 | 8.4 | 0.285 | 0.0675 | 0.7 |
| 48 | 2.24 | 8.4 | 0.300 | 0.0656 | 0.8 |
| 49 | 2.27 | 8.4 | 0.312 | 0.0648 | 0.9 |
| 50 | 2.29 | 8.4 | 0.277 | 0.0665 | 0.8 |
| 51 | 2.32 | 8.4 | 0.221 | 0.0729 | 0.4 |
| 52 | 2.34 | 8.4 | 0.302 | 0.0711 | 0.8 |
| 53 | 2.36 | 8.4 | 0.239 | 0.0746 | 0.6 |
| 54 | 2.39 | 8.4 | 0.251 | 0.0760 | 0.5 |
| 55 | 2.41 | 8.4 | 0.262 | 0.0763 | 0.6 |
| 56 | 2.43 | 8.4 | 0.221 | 0.0798 | 0.4 |
| 57 | 2.46 | 8.4 | 0.251 | 0.0804 | 0.5 |
| 58 | 2.48 | 8.4 | 0.238 | 0.0836 | 0.4 |
| 59 | 2.51 | 8.4 | 0.258 | 0.0836 | 0.5 |
| 60 | 2.53 | 8.4 | 0.294 | 0.0872 | 0.6 |
| 61 | 2.57 | 8.4 | 0.282 | 0.0923 | 0.5 |
| 62 | 2.60 | 8.4 | 0.319 | 0.1004 | 0.6 |
| 63 | 2.63 | 8.4 | 0.309 | 0.1036 | 0.7 |
| 64 | 2.66 | 8.4 | 0.254 | 0.1081 | 0.5 |
| 65 | 2.70 | 8.4 | 0.403 | 0.1105 | 1.3 |
| 66 | 2.74 | 8.4 | 0.375 | 0.1127 | 0.8 |
| 67 | 2.78 | 8.4 | 0.437 | 0.1130 | 1.2 |
| 68 | 2.82 | 8.4 | 0.438 | 0.1176 | 1.0 |
| 69 | 2.90 | 8.4 | 0.467 | 0.1213 | 1.1 |
| 70 | 2.92 | 8.4 | 0.441 | 0.1165 | 1.1 |
| 71 | 2.96 | 8.4 | 0.404 | 0.1211 | 0.9 |
| 72 | 2.98 | 8.4 | 0.464 | 0.1127 | 1.2 |
| 73 | 3.02 | 8.4 | 0.444 | 0.1285 | 1.0 |
| 74 | 3.06 | 8.4 | 0.363 | 0.1287 | 0.8 |
| 75 | 3.11 | 8.4 | 0.364 | 0.1171 | 0.9 |
| 76 | 3.13 | 8.4 | 0.397 | 0.1208 | 0.9 |
| 77 | 3.21 | 8.3 | 0.484 | 0.0946 | 1.7 |
| 78 | 3.22 | 8.3 | 0.443 | 0.1047 | 1.2 |
| 79 | 3.27 | 8.3 | 0.417 | 0.1041 | 1.6 |
| 80 | 3.29 | 8.3 | 0.428 | 0.1062 | 1.5 |
| 81 | 3.37 | 8.3 | 0.372 | 0.1124 | 0.8 |
| 82 | 3.39 | 8.3 | 0.455 | 0.1084 | 1.3 |
| 83 | 3.45 | 8.3 | 0.472 | 0.1155 | 1.2 |
| 84 | 3.47 | 8.3 | 0.424 | 0.1173 | 1.2 |
| 85 | 3.59 | 8.3 | 0.350 | 0.1417 | 0.6 |
| 86 | 3.61 | 8.3 | 0.331 | 0.1471 | 0.6 |
| 87 | 3.66 | 8.3 | 0.378 | 0.1353 | 0.7 |
| 88 | 3.68 | 8.3 | 0.380 | 0.1361 | 0.7 |
| 89 | 3.74 | 8.3 | 0.380 | 0.1440 | 0.5 |
| 90 | 3.77 | 8.3 | 0.389 | 0.1603 | 0.6 |
| 91 | 3.82 | 8.3 | 0.473 | 0.1478 | 0.9 |
| 92 | 3.86 | 8.3 | 0.502 | 0.1319 | 1.2 |
| 93 | 3.96 | 8.2 | 0.332 | 0.1060 | 0.7 |
| 94 | 3.98 | 8.2 | 0.332 | 0.1110 | 0.9 |
| 95 | 4.00 | 8.2 | 0.353 | 0.1152 | 0.8 |
| 96 | 4.02 | 8.2 | 0.295 | 0.1165 | 0.6 |
| 97 | 4.10 | 8.2 | 0.348 | 0.1075 | 0.7 |
| 98 | 4.13 | 8.2 | 0.414 | 0.1037 | 1.0 |
| 99 | 4.17 | 8.2 | 0.368 | 0.0961 | 1.0 |
| 100 | 4.18 | 8.2 | 0.367 | 0.0968 | 1.0 |
| 101 | 4.23 | 8.2 | 0.312 | 0.0976 | 0.8 |
| 102 | 4.25 | 8.2 | 0.291 | 0.0978 | 0.6 |
| 103 | 4.31 | 8.2 | 0.427 | 0.0938 | 1.1 |
| 104 | 4.33 | 8.2 | 0.359 | 0.0957 | 0.8 |
| 105 | 4.41 | 8.2 | 0.381 | 0.1072 | 0.7 |
| 106 | 4.43 | 8.2 | 0.371 | 0.1088 | 0.8 |
| 107 | 4.49 | 8.2 | 0.481 | 0.1056 | 1.5 |
| 108 | 4.51 | 8.2 | 0.478 | 0.1056 | 1.3 |
| 109 | 4.89 | 8.1 | 0.352 | 0.1194 | 0.7 |
| 110 | 4.90 | 8.1 | 0.349 | 0.1193 | 0.7 |
| 111 | 5.00 | 8.1 | 0.476 | 0.1135 | 1.5 |
| 112 | 5.01 | 8.1 | 0.474 | 0.1157 | 1.4 |
| 113 | 5.24 | 8.0 | 0.569 | 0.1022 | 1.8 |
| 114 | 5.25 | 8.0 | 0.562 | 0.1054 | 1.7 |
| 115 | 5.34 | 8.0 | 0.453 | 0.0987 | 1.3 |
| 116 | 5.35 | 8.0 | 0.451 | 0.1001 | 1.2 |
| 117 | 5.54 | 8.0 | 0.271 | 0.1040 | 0.4 |
| 118 | 5.55 | 8.0 | 0.253 | 0.1058 | 0.3 |
| 119 | 5.68 | 8.0 | 0.191 | 0.0965 | 0.2 |
| 120 | 5.69 | 8.0 | 0.174 | 0.0984 | 0.2 |
| 121 | 7.86 | 7.5 | 1.823 | 0.5247 | 3.5 |
| 122 | 7.86 | 7.5 | 1.816 | 0.5232 | 3.5 |
| 123 | 8.19 | 7.4 | 1.591 | 0.4173 | 3.4 |
| 124 | 8.21 | 7.4 | 1.561 | 0.4244 | 3.1 |
| 125 | 8.47 | 7.3 | 1.336 | 0.3815 | 2.9 |
| 126 | 8.49 | 7.3 | 1.331 | 0.3777 | 2.9 |
| 127 | 8.68 | 7.3 | 1.134 | 0.3581 | 1.9 |
| 128 | 8.69 | 7.3 | 1.172 | 0.3582 | 2.2 |
| 129 | 9.17 | 7.1 | 1.428 | 0.3989 | 3.1 |
| 130 | 9.21 | 7.1 | 1.602 | 0.4069 | 3.9 |
| 131 | 9.54 | 7.0 | 1.184 | 0.4619 | 1.5 |
| 132 | 9.55 | 7.0 | 1.179 | 0.4662 | 1.6 |
| 133 | 10.67 | 6.7 | 0.831 | 0.3284 | 1.2 |
| 134 | 10.70 | 6.7 | 0.887 | 0.3204 | 1.3 |
| 135 | 11.03 | 6.6 | 1.063 | 0.2545 | 2.0 |
| 136 | 11.08 | 6.6 | 1.251 | 0.2905 | 2.9 |
| 137 | 11.99 | 6.3 | 1.644 | 0.5391 | 3.1 |
| 138 | 12.09 | 6.3 | 1.425 | 0.5789 | 1.5 |
| 139 | 12.60 | 6.1 | 0.620 | 0.4346 | 0.5 |
| 140 | 12.64 | 6.1 | 0.501 | 0.4371 | 0.3 |
| 141 | 13.27 | 5.9 | 0.152 | 0.4169 | 0.0 |
| 142 | 13.29 | 5.9 | 0.191 | 0.4156 | 0.0 |
| 143 | 13.44 | 5.9 | 0.256 | 0.4276 | 0.1 |
| 144 | 13.47 | 5.9 | 0.303 | 0.4463 | 0.1 |

The heat capacity comes to 1.17 MJ/(m³ K), and the last column to 0.394 W/(m K). The mean mode moves at 0.48 km/s and has a width of 0.13 THz, against a mean spacing between branches of 13.65/144 = 0.095 THz. Weighted by the particle conductivity, the median speed is 1.44 km/s, the median lifetime 6.3 ps and the median mean free path 7.2 nm.

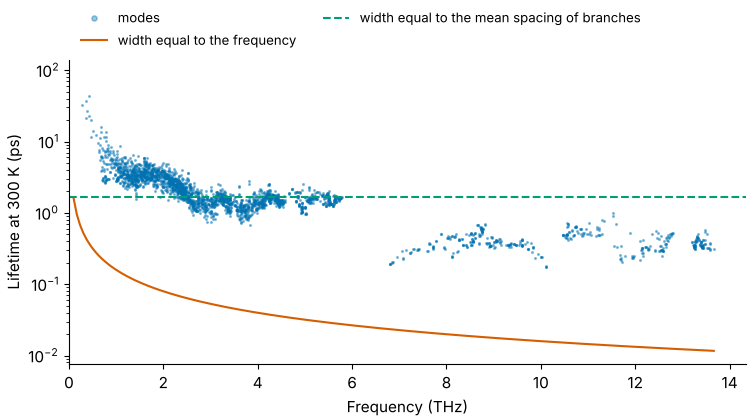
The lifetimes at 300 K of 2,500 modes of S2, picked at random from the mesh's distinct wave vectors. Modes below the dashed line overlap their neighbours, as do some above it where branches crowd. Below the solid line a mode would hardly oscillate, and none of those drawn lies there.

#### The conductivity

Conductivities are in W/(m K). x, y and z are the Cartesian axes in which the conventional cell's unit vectors are a = (0.000, −1.000, 0.000), b = (1.000, 0.000, 0.000), c = (0.000, 0.095, 0.995).

| T (K) | xx | yy | zz | yz | xz | xy | Mean as particles | Mean between branches | Mean in total | Width ÷ frequency, capped at 100%, mean by heat capacity |
| --- | --- | --- | --- | --- | --- | --- | --- | --- | --- | --- |
| 50 | 3.577 | 2.029 | 1.585 | −0.110 | 0.000 | 0.000 | 2.295 | 0.102 | 2.397 | 0.5% |
| 100 | 1.912 | 1.117 | 0.801 | −0.054 | 0.000 | 0.000 | 1.110 | 0.167 | 1.277 | 1.0% |
| 150 | 1.410 | 0.870 | 0.593 | −0.039 | 0.000 | 0.000 | 0.759 | 0.199 | 0.958 | 1.6% |
| 200 | 1.146 | 0.745 | 0.496 | −0.032 | 0.000 | 0.000 | 0.580 | 0.216 | 0.796 | 2.1% |
| 300 | 0.866 | 0.608 | 0.402 | −0.024 | 0.000 | 0.000 | 0.394 | 0.232 | 0.625 | 3.3% |
| 400 | 0.719 | 0.531 | 0.356 | −0.021 | 0.000 | 0.000 | 0.298 | 0.238 | 0.535 | 4.4% |
| 500 | 0.628 | 0.482 | 0.329 | −0.018 | 0.000 | 0.000 | 0.239 | 0.240 | 0.479 | 5.5% |
| 600 | 0.566 | 0.447 | 0.311 | −0.017 | 0.000 | 0.000 | 0.200 | 0.241 | 0.441 | 6.6% |
| 750 | 0.502 | 0.409 | 0.292 | −0.015 | 0.000 | 0.000 | 0.160 | 0.241 | 0.401 | 8.2% |
| 900 | 0.458 | 0.382 | 0.280 | −0.014 | 0.000 | 0.000 | 0.134 | 0.240 | 0.374 | 9.9% |

At 300 K the principal values are 0.399, 0.610 and 0.866, and the terms between branches give 37% of the mean. From 300 to 600 K the mean goes as T to the power −0.50, where particles with a classical heat capacity would give −1. The value at 50 K hangs on few modes, and is the least sure.

With the heat capacity C, the mean conductivity gives the diffusivity κ/C, which sets how fast a change of temperature spreads, and the effusivity √(κC), which sets how much heat a surface takes up.

| T (K) | κ (W/(m K)) | C (MJ/(m³ K)) | Diffusivity (mm²/s) | Effusivity (W √s/(m² K)) |
| --- | --- | --- | --- | --- |
| 100 | 1.28 | 0.905 | 1.41 | 1080 |
| 300 | 0.625 | 1.17 | 0.537 | 850 |
| 600 | 0.441 | 1.21 | 0.364 | 730 |

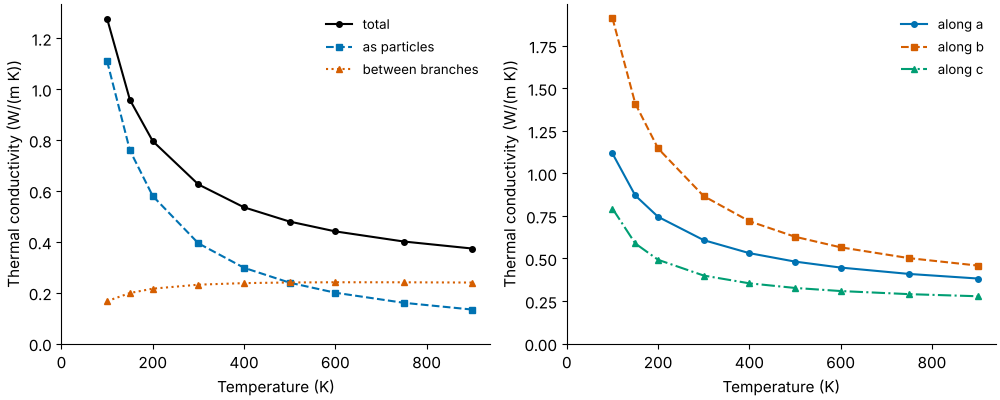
The lattice's thermal conductivity of S2, from the first run (on a mesh, with Lorentzian lines), as the mean over directions with its two parts (left), and in total along the conventional cell's axes (right).

#### Which phonons carry it

| Frequency (THz) | Particle conductivity at 300 K (mW/(m K)) |
| --- | --- |
| 0.00 to 0.68 | 144.9 |
| 0.68 to 1.37 | 98.0 |
| 1.37 to 2.05 | 33.7 |
| 2.05 to 2.73 | 18.1 |
| 2.73 to 3.42 | 18.4 |
| 3.42 to 4.10 | 12.0 |
| 4.10 to 4.78 | 11.0 |
| 4.78 to 5.47 | 9.6 |
| 5.47 to 6.15 | 1.8 |
| 6.15 to 6.83 | 0.0 |
| 6.83 to 7.52 | 3.1 |
| 7.52 to 8.20 | 11.6 |
| 8.20 to 8.88 | 8.6 |
| 8.88 to 9.57 | 7.3 |
| 9.57 to 10.25 | 2.8 |
| 10.25 to 10.93 | 3.0 |
| 10.93 to 11.62 | 3.7 |
| 11.62 to 12.30 | 5.3 |
| 12.30 to 12.98 | 0.7 |
| 12.98 to 13.67 | 0.2 |

| Mean free path up to (nm) | Share of the particle conductivity |
| --- | --- |
| 0.24 | 0.4% |
| 0.48 | 2.6% |
| 0.96 | 14.7% |
| 1.9 | 35.2% |
| 3.9 | 43.8% |
| 7.7 | 50.6% |
| 15 | 61.5% |
| 31 | 71.7% |
| 62 | 85.1% |

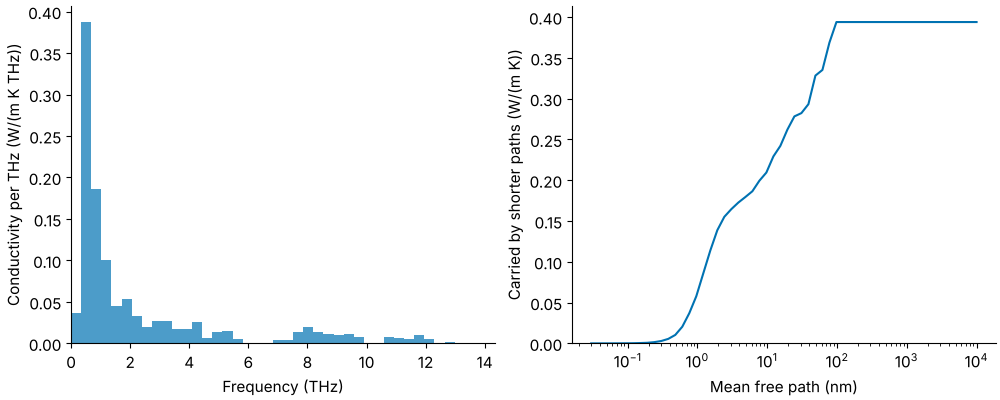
Which phonons of S2 carry the particle part of the conductivity at 300 K, by frequency (left) and accumulated over mean free path (right). Half of it comes from under 1.0 THz, and half from paths shorter than 7.2 nm.

Walls a distance L apart add a rate of about v/L to each mode. This is the mean conductivity with them, taking the terms between branches as unchanged, beside that of an isotopically pure crystal.

| T (K) | Large crystal | L = 10 nm | L = 30 nm | L = 100 nm | L = 1,000 nm | No isotopes |
| --- | --- | --- | --- | --- | --- | --- |
| 100 | 1.28 | 0.535 | 0.713 | 0.918 | 1.20 | 1.28 |
| 300 | 0.625 | 0.451 | 0.512 | 0.569 | 0.617 | 0.626 |
| 600 | 0.441 | 0.374 | 0.402 | 0.424 | 0.439 | 0.441 |

#### Convergence

At 300 K, as means over directions in W/(m K):

| Run | Wave vectors | Range of the constants (Å) | As particles | Between branches | Total |
| --- | --- | --- | --- | --- | --- |
| Main | 120 | 6.83 | 0.394 | 0.232 | 0.625 |
| Coarser mesh | 42 | 6.83 | 0.358 | 0.211 | 0.569 |
| Coarser mesh and shorter range | 42 | 5.60 | 0.389 | 0.209 | 0.598 |

The runs' differences give an error bar on the mean at 300 K. Where the finer mesh gives more, what a mesh misses is taken to go as its spacing.

| Source | Arithmetic | Change (W/(m K)) |
| --- | --- | --- |
| Mesh, carried on to an endless one | (0.625 − 0.569)/(∛(120/42) − 1) | 0.134 |
| Range of the constants | 0.598 − 0.569 | 0.029 |

The root of the sum of their squares is 0.137 W/(m K).

A finite mesh misses the longest sound waves, and relaxation times treat collisions that keep the crystal momentum as if they resisted the flow. Both tend to make the value too low, and leaving out four-phonon scattering and defects makes it too high.

### The polymorph's values

At 300 K the mean is 0.63 ± 0.14 W/(m K). That bar is the mean's alone, and covers the mesh and the range of the third-order constants, but those constants weren't tested against DFT for S2. It doesn't cover the harmonic supercell's size, four-phonon scattering, the shift of frequencies with temperature or defects, which may matter more.

At 300 K S2 conducts 0.608, 0.866 and 0.400 W/(m K) along its conventional axes a, b and c. Half of its particle part comes from mean free paths under 7.2 nm, and grains of 30 nm would bring the mean down to 0.512 W/(m K).

A screw axis or glide plane pairs bands on the zone's faces. Where the mesh has points there, their heat can be counted as coherence, so that share may be too high and the particle part too low. The total is hardly affected, but the figures for grains and free paths rest on the particle part. For Rb in S2 42% of the rms force isn't harmonic at 600 K, so that element's motion is rough from there. No separate long-range electric term is added to the phonons, so the splitting of longitudinal from transverse optical modes is missing at Γ and rough near it. The values are for a perfect crystal, and assume that the phase survives at each temperature.



## Powder patterns and thermal motion of polymorph S2

DFT here is VASP in r²SCAN+rVV10.

The phonons here are calculated in the learned interatomic potential that was used for the structure search.

A powder pattern is how a laboratory would recognise the phase. The lines' places follow from the cell by Bragg's law, λ = 2d sin θ, and their strengths from the structure factor F = Σ f·exp(−2π² g·U·g)·exp(2πi g·r), summed over the atoms. Here g is the reciprocal vector of length 1/d, r an atom's place, U its tensor of mean square displacements, and f its scattering strength. For X-rays f starts at the atomic number and falls with sin θ/λ, and for neutrons it's a fixed length, which doesn't grow with the atomic number. Both come from standard tables for neutral, natural atoms. The wavelength is set to λ = 1.5406 Å (copper Kα₁) throughout.

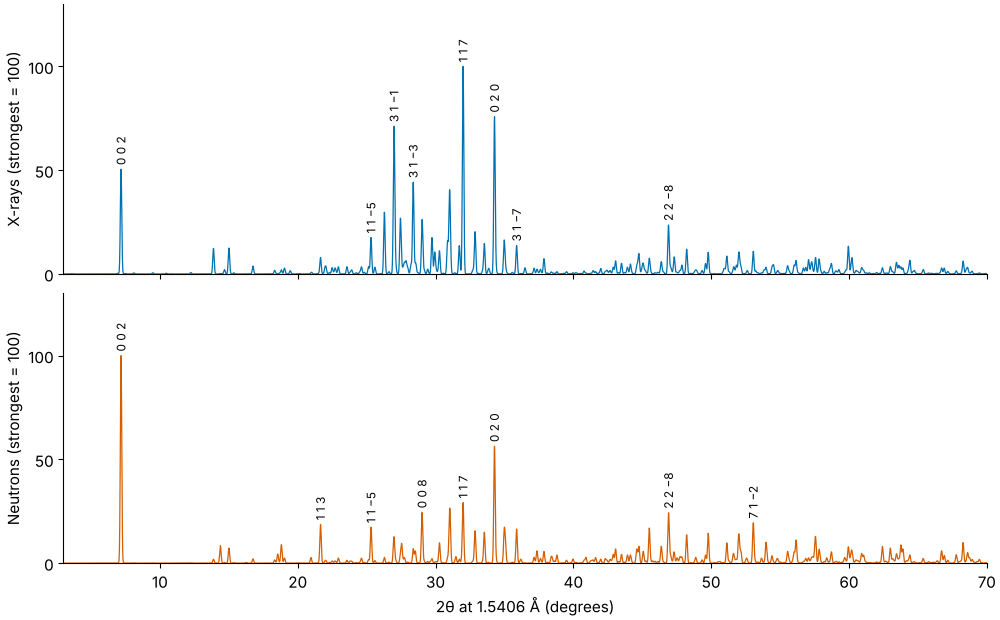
The calculated powder pattern of S2, for X-rays (top) and neutrons (bottom). Lines are given a full width of 0.12°, and some strong peaks are labelled, in the conventional cell of S2, by the reflection that adds the most at their top.

### Polymorph S2

DFT's static cell, in P2_1/m, has a = 12.715, b = 5.207 and c = 24.560 Å, with α = 90.0°, β = 95.2° and γ = 90.0°. The thermal strain comes from the learned potential's phonons in twelve strained cells. To first order it is the elastic compliance times Σ E·γ/V, where E is a mode's energy with its zero-point part, γ its Grüneisen tensor and V the volume. At 300 K that gives 0.71%, 0.40% and 0.65% along a, b and c. The cell then has a = 12.805, b = 5.228 and c = 24.720 Å, with α = 90.0°, β = 95.6° and γ = 90.0°, which is 1.7% larger in volume. The fractional coordinates are left as DFT's.

#### Thermal motion

An atom of mass m has U = Σ E·e·e*/(m·ω²), averaged over the mesh's wave vectors and summed over the branches, where E is a mode's energy with its zero-point part and e the atom's part of its eigenvector. These come from the learned potential's harmonic phonons, on a mesh of 16×6×4. A finite mesh misses a little of the longest waves' motion. At 300 K the distinct sites have the following, in Å², with B = 8π²U for the mean.

| Element and Wyckoff letter | x | y | z | Least U | Middle | Greatest | Mean U | B |
| --- | --- | --- | --- | --- | --- | --- | --- | --- |
| N e | 0.1058 | 0.7498 | 0.2453 | 0.0113 | 0.0142 | 0.0188 | 0.0148 | 1.17 |
| N e | 0.3940 | 0.7500 | 0.7492 | 0.0111 | 0.0140 | 0.0200 | 0.0150 | 1.19 |
| N e | 0.1764 | 0.2501 | 0.7477 | 0.0112 | 0.0140 | 0.0190 | 0.0147 | 1.16 |
| N e | 0.3225 | 0.2501 | 0.2523 | 0.0114 | 0.0130 | 0.0176 | 0.0140 | 1.10 |
| As e | 0.9883 | 0.2497 | 0.1066 | 0.0134 | 0.0159 | 0.0304 | 0.0199 | 1.57 |
| As e | 0.5082 | 0.2501 | 0.8910 | 0.0134 | 0.0170 | 0.0309 | 0.0204 | 1.61 |
| As e | 0.0538 | 0.7503 | 0.6093 | 0.0136 | 0.0160 | 0.0268 | 0.0188 | 1.48 |
| As e | 0.4229 | 0.7502 | 0.3930 | 0.0131 | 0.0150 | 0.0473 | 0.0251 | 1.98 |
| Rb e | 0.1986 | 0.7498 | 0.1186 | 0.0255 | 0.0333 | 0.0396 | 0.0328 | 2.59 |
| Rb e | 0.4055 | 0.2500 | 0.0216 | 0.0249 | 0.0279 | 0.0419 | 0.0316 | 2.49 |
| Rb e | 0.3007 | 0.7498 | 0.8790 | 0.0242 | 0.0345 | 0.0412 | 0.0333 | 2.63 |
| Rb e | 0.0981 | 0.2496 | 0.9803 | 0.0226 | 0.0273 | 0.0404 | 0.0301 | 2.38 |
| Rb e | 0.2600 | 0.2504 | 0.6185 | 0.0272 | 0.0398 | 0.0483 | 0.0384 | 3.03 |
| Rb e | 0.5969 | 0.7508 | 0.5132 | 0.0237 | 0.0318 | 0.0545 | 0.0367 | 2.89 |
| Rb e | 0.2206 | 0.2498 | 0.3661 | 0.0209 | 0.0316 | 0.0384 | 0.0303 | 2.39 |
| Rb e | 0.0889 | 0.7503 | 0.4704 | 0.0237 | 0.0311 | 0.0538 | 0.0362 | 2.86 |
| Sr e | 0.3695 | 0.2502 | 0.7697 | 0.0098 | 0.0108 | 0.0215 | 0.0141 | 1.11 |
| Sr e | 0.1296 | 0.2498 | 0.2247 | 0.0100 | 0.0108 | 0.0210 | 0.0139 | 1.10 |
| Sr e | 0.0557 | 0.2501 | 0.8211 | 0.0123 | 0.0126 | 0.0135 | 0.0128 | 1.01 |
| Sr e | 0.4483 | 0.2501 | 0.1820 | 0.0122 | 0.0123 | 0.0140 | 0.0128 | 1.01 |
| Sr e | 0.2996 | 0.7501 | 0.2694 | 0.0094 | 0.0109 | 0.0209 | 0.0138 | 1.09 |
| Sr e | 0.1996 | 0.7502 | 0.7277 | 0.0099 | 0.0107 | 0.0214 | 0.0140 | 1.11 |
| Sr e | 0.9843 | 0.7502 | 0.3185 | 0.0121 | 0.0127 | 0.0136 | 0.0128 | 1.01 |
| Sr e | 0.5175 | 0.7505 | 0.6767 | 0.0124 | 0.0129 | 0.0147 | 0.0133 | 1.05 |

| T (K) | Mean U of N | Mean U of As | Mean U of Rb | Mean U of Sr |
| --- | --- | --- | --- | --- |
| 0 | 0.0044 | 0.0028 | 0.0036 | 0.0019 |
| 100 | 0.0067 | 0.0075 | 0.0116 | 0.0049 |
| 200 | 0.0105 | 0.0142 | 0.0226 | 0.0091 |
| 300 | 0.0146 | 0.0211 | 0.0337 | 0.0134 |
| 400 | 0.0190 | 0.0280 | 0.0448 | 0.0178 |
| 600 | 0.0279 | 0.0418 | 0.0671 | 0.0267 |
| 900 | 0.0415 | 0.0627 | 0.1006 | 0.0399 |

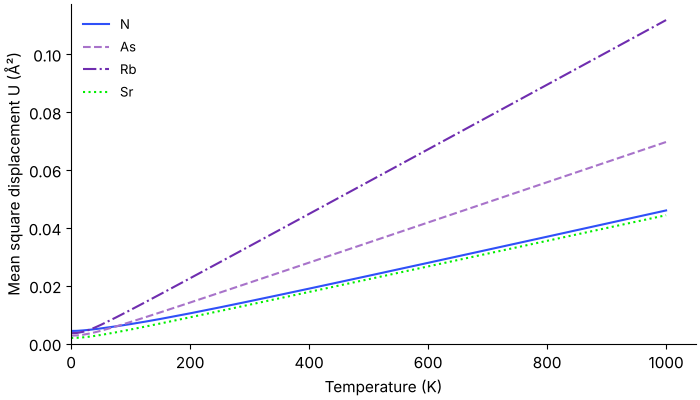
The harmonic mean square displacement along one direction in S2, averaged over directions and over each element's atoms. What remains at 0 K is zero-point motion.

#### The strongest X-ray line, worked through

For 1 1 7, d = 2.7946 Å, so 2θ = 32.00° and sin θ/λ = 0.1789 per Å. Each element's sum is over its atoms in the calculated cell of 48, and holds their phases and thermal factors.

| Element | f (electrons) | Sum, real part | Imaginary part |
| --- | --- | --- | --- |
| N | 4.90 | −5.208 | −0.230 |
| As | 27.07 | 7.284 | 0.321 |
| Rb | 30.35 | 7.717 | 0.341 |
| Sr | 30.90 | 14.913 | 0.661 |

Adding f times each sum gives |F| = 867.5 electrons. The line's strength is |F|² times the number of equivalent reflections, 4, times the Lorentz and polarisation factor (1 + cos²2θ)/(sin²θ·cos θ) = 23.5. Neutrons have the same form without the factor 1 + cos²2θ.

#### Lines

From 2θ = 3.1° to 70°, 225 distinct reflections reach 1% of the strongest for X-rays or for neutrons. These are the 150 strongest. Reflections that overlap are listed apart.

| h k l | d (Å) | 2θ (°) | Equivalents | X-ray F (electrons) | X-ray strength (strongest = 100) | Neutron F (fm) | Neutron strength (strongest = 100) |
| --- | --- | --- | --- | --- | --- | --- | --- |
| 0 0 2 | 12.3010 | 7.18 | 2 | 187.9 | 50.5 | 97.2 | 100.0 |
| 2 0 0 | 6.3722 | 13.89 | 2 | 180.2 | 12.3 | 25.4 | 1.8 |
| 0 0 4 | 6.1505 | 14.39 | 2 | 24.1 | 0.2 | 56.1 | 8.4 |
| 2 0 1 | 6.0278 | 14.68 | 2 | 79.4 | 2.1 | 11.3 | 0.3 |
| 2 0 −2 | 5.8976 | 15.01 | 2 | 196.7 | 12.5 | 54.5 | 7.3 |
| 2 0 −3 | 5.2874 | 16.75 | 2 | 121.6 | 3.8 | 32.5 | 2.1 |
| 1 1 −1 | 4.7794 | 18.55 | 4 | 0.8 | 0.0 | 36.9 | 4.4 |
| 1 1 1 | 4.7131 | 18.81 | 4 | 70.5 | 2.0 | 53.2 | 8.9 |
| 2 0 −4 | 4.6579 | 19.04 | 2 | 119.7 | 2.8 | 39.9 | 2.5 |
| 1 1 −3 | 4.2351 | 20.96 | 4 | 27.4 | 0.2 | 32.5 | 2.7 |
| 1 1 3 | 4.1005 | 21.66 | 4 | 160.1 | 7.8 | 77.7 | 14.5 |
| 0 0 6 | 4.1003 | 21.66 | 2 | 25.9 | 0.1 | 58.7 | 4.1 |
| 2 1 0 | 4.0417 | 21.97 | 4 | 90.5 | 2.4 | 19.4 | 0.9 |
| 2 1 −1 | 4.0282 | 22.05 | 4 | 95.0 | 2.6 | 20.0 | 0.9 |
| 2 1 1 | 3.9495 | 22.49 | 4 | 103.4 | 3.0 | 21.6 | 1.0 |
| 2 1 −2 | 3.9120 | 22.71 | 4 | 98.5 | 2.7 | 21.2 | 1.0 |
| 1 1 −4 | 3.8720 | 22.95 | 4 | 114.0 | 3.5 | 33.7 | 2.4 |
| 2 1 2 | 3.7714 | 23.57 | 4 | 117.2 | 3.5 | 26.1 | 1.4 |
| 2 0 −6 | 3.6120 | 24.63 | 2 | 171.7 | 3.4 | 50.5 | 2.4 |
| 2 1 3 | 3.5397 | 25.14 | 4 | 126.8 | 3.6 | 30.1 | 1.6 |
| 1 1 −5 | 3.5148 | 25.32 | 4 | 282.7 | 17.5 | 98.8 | 17.3 |
| 2 1 −4 | 3.4776 | 25.59 | 4 | 102.7 | 2.3 | 23.2 | 0.9 |
| 1 1 5 | 3.3874 | 26.29 | 4 | 381.3 | 29.4 | 40.1 | 2.6 |
| 2 0 6 | 3.3048 | 26.96 | 2 | 317.5 | 9.7 | 77.2 | 4.7 |
| 3 1 −1 | 3.3007 | 26.99 | 4 | 536.5 | 55.0 | 73.3 | 8.4 |
| 3 1 0 | 3.2969 | 27.02 | 4 | 229.9 | 10.1 | 13.6 | 0.3 |
| 2 1 4 | 3.2859 | 27.12 | 4 | 128.2 | 3.1 | 28.0 | 1.2 |
| 3 1 −2 | 3.2464 | 27.45 | 4 | 377.7 | 26.3 | 48.5 | 3.6 |
| 3 1 1 | 3.2356 | 27.54 | 4 | 126.6 | 2.9 | 75.9 | 8.7 |
| 2 1 −5 | 3.2222 | 27.66 | 4 | 105.8 | 2.0 | 21.4 | 0.7 |
| 2 0 −7 | 3.2127 | 27.75 | 2 | 228.5 | 4.7 | 57.5 | 2.5 |
| 4 0 −1 | 3.1997 | 27.86 | 2 | 256.4 | 5.9 | 11.8 | 0.1 |
| 1 1 −6 | 3.1862 | 27.98 | 4 | 109.3 | 2.1 | 16.4 | 0.4 |
| 4 0 −2 | 3.1599 | 28.22 | 2 | 227.0 | 4.5 | 14.0 | 0.1 |
| 3 1 −3 | 3.1422 | 28.38 | 4 | 507.0 | 44.2 | 69.7 | 6.9 |
| 3 1 2 | 3.1260 | 28.53 | 4 | 124.3 | 2.6 | 64.4 | 5.8 |
| 4 0 1 | 3.1213 | 28.58 | 2 | 194.5 | 3.2 | 0.1 | 0.0 |
| 0 0 8 | 3.0753 | 29.01 | 2 | 394.8 | 12.8 | 154.2 | 16.2 |
| 4 0 −3 | 3.0726 | 29.04 | 2 | 186.5 | 2.8 | 89.4 | 5.4 |
| 1 1 6 | 3.0723 | 29.04 | 4 | 259.5 | 11.0 | 49.3 | 3.3 |
| 2 1 5 | 3.0327 | 29.43 | 4 | 120.6 | 2.3 | 24.8 | 0.8 |
| 3 1 −4 | 3.0017 | 29.74 | 4 | 335.7 | 17.5 | 40.6 | 2.1 |
| 3 1 3 | 2.9820 | 29.94 | 4 | 259.8 | 10.3 | 16.1 | 0.3 |
| 4 0 −4 | 2.9488 | 30.29 | 2 | 383.2 | 11.0 | 124.3 | 9.7 |
| 1 1 −7 | 2.8945 | 30.87 | 4 | 324.8 | 15.1 | 42.3 | 2.2 |
| 2 0 −8 | 2.8816 | 31.01 | 2 | 656.5 | 30.6 | 166.2 | 16.6 |
| 4 0 3 | 2.8768 | 31.06 | 2 | 458.3 | 14.9 | 151.7 | 13.8 |
| 3 1 −5 | 2.8399 | 31.48 | 4 | 21.3 | 0.1 | 51.2 | 3.1 |
| 3 1 4 | 2.8184 | 31.72 | 4 | 317.8 | 13.7 | 41.2 | 2.0 |
| 4 0 −5 | 2.8018 | 31.92 | 2 | 80.8 | 0.4 | 62.2 | 2.2 |
| 1 1 7 | 2.7946 | 32.00 | 4 | 867.5 | 100.0 | 158.7 | 28.6 |
| 4 0 4 | 2.7228 | 32.87 | 2 | 544.5 | 18.6 | 165.1 | 14.7 |
| 3 1 −6 | 2.6697 | 33.54 | 4 | 345.0 | 14.3 | 119.2 | 14.8 |
| 0 2 0 | 2.6140 | 34.28 | 2 | 1144.5 | 75.0 | 334.5 | 55.9 |
| 2 0 −9 | 2.6058 | 34.39 | 2 | 190.2 | 2.1 | 53.0 | 1.4 |
| 4 0 5 | 2.5629 | 34.98 | 2 | 531.5 | 15.5 | 172.3 | 14.3 |
| 0 2 2 | 2.5569 | 35.07 | 4 | 151.9 | 2.5 | 96.6 | 8.9 |
| 3 1 −7 | 2.5006 | 35.88 | 4 | 363.4 | 13.7 | 133.8 | 16.4 |
| 0 0 10 | 2.4602 | 36.49 | 2 | 235.2 | 2.8 | 2.6 | 0.0 |
| 2 2 0 | 2.4184 | 37.15 | 4 | 153.4 | 2.3 | 26.5 | 0.6 |
| 1 1 −9 | 2.4183 | 37.15 | 4 | 67.0 | 0.4 | 49.2 | 2.1 |
| 0 2 4 | 2.4058 | 37.35 | 4 | 17.5 | 0.0 | 55.7 | 2.6 |
| 4 0 6 | 2.4049 | 37.36 | 2 | 217.0 | 2.2 | 88.4 | 3.3 |
| 2 2 −2 | 2.3897 | 37.61 | 4 | 153.4 | 2.2 | 51.7 | 2.3 |
| 2 0 −10 | 2.3741 | 37.87 | 2 | 396.9 | 7.2 | 115.3 | 5.5 |
| 3 1 −8 | 2.3387 | 38.46 | 4 | 60.1 | 0.3 | 50.9 | 2.1 |
| 3 1 7 | 2.3187 | 38.81 | 4 | 112.3 | 1.1 | 70.0 | 3.9 |
| 4 0 7 | 2.2538 | 39.97 | 2 | 120.1 | 0.6 | 72.3 | 2.0 |
| 0 2 6 | 2.2043 | 40.91 | 4 | 22.0 | 0.0 | 58.1 | 2.4 |
| 3 1 8 | 2.1686 | 41.61 | 4 | 113.0 | 1.0 | 61.1 | 2.6 |
| 5 1 −5 | 2.1502 | 41.98 | 4 | 189.6 | 2.6 | 52.9 | 1.9 |
| 6 0 −1 | 2.1341 | 42.32 | 2 | 184.0 | 1.2 | 79.4 | 2.1 |
| 6 0 −3 | 2.1066 | 42.90 | 2 | 305.7 | 3.3 | 111.6 | 4.1 |
| 6 0 1 | 2.0988 | 43.06 | 2 | 426.8 | 6.3 | 143.5 | 6.8 |
| 5 1 −6 | 2.0790 | 43.49 | 4 | 275.8 | 5.1 | 80.7 | 4.2 |
| 6 0 2 | 2.0597 | 43.92 | 2 | 258.9 | 2.2 | 74.6 | 1.8 |
| 2 2 6 | 2.0502 | 44.14 | 4 | 257.2 | 4.3 | 72.2 | 3.3 |
| 3 1 9 | 2.0303 | 44.59 | 4 | 216.6 | 3.0 | 96.9 | 5.8 |
| 2 2 −7 | 2.0275 | 44.66 | 4 | 189.9 | 2.3 | 54.8 | 1.9 |
| 4 2 −1 | 2.0243 | 44.73 | 4 | 210.4 | 2.8 | 9.0 | 0.1 |
| 6 0 −5 | 2.0231 | 44.76 | 2 | 459.5 | 6.7 | 157.6 | 7.7 |
| 4 2 −2 | 2.0141 | 44.97 | 4 | 184.5 | 2.1 | 11.2 | 0.1 |
| 5 1 5 | 2.0107 | 45.05 | 4 | 202.2 | 2.6 | 60.5 | 2.2 |
| 6 0 3 | 2.0093 | 45.09 | 2 | 287.7 | 2.6 | 107.7 | 3.5 |
| 0 2 8 | 1.9918 | 45.50 | 4 | 310.0 | 5.9 | 144.1 | 12.5 |
| 4 2 −3 | 1.9909 | 45.52 | 4 | 150.0 | 1.4 | 85.3 | 4.4 |
| 4 2 −4 | 1.9560 | 46.38 | 4 | 303.5 | 5.4 | 115.2 | 7.7 |
| 2 2 −8 | 1.9360 | 46.89 | 4 | 543.4 | 16.8 | 156.8 | 14.0 |
| 4 2 3 | 1.9346 | 46.93 | 4 | 376.5 | 8.1 | 143.7 | 11.8 |
| 5 1 6 | 1.9294 | 47.06 | 4 | 230.9 | 3.0 | 78.8 | 3.5 |
| 5 1 −8 | 1.9195 | 47.32 | 4 | 280.2 | 4.4 | 80.0 | 3.6 |
| 3 1 −11 | 1.9194 | 47.32 | 4 | 243.1 | 3.3 | 20.7 | 0.2 |
| 3 1 10 | 1.9040 | 47.73 | 4 | 114.2 | 0.7 | 60.5 | 2.0 |
| 2 0 12 | 1.8985 | 47.88 | 2 | 382.5 | 4.0 | 95.4 | 2.5 |
| 4 2 4 | 1.8857 | 48.22 | 4 | 452.0 | 10.9 | 156.3 | 13.3 |
| 4 0 10 | 1.8615 | 48.89 | 2 | 223.7 | 1.3 | 96.6 | 2.5 |
| 5 1 −9 | 1.8368 | 49.59 | 4 | 314.1 | 5.0 | 86.3 | 3.9 |
| 4 2 5 | 1.8301 | 49.78 | 4 | 453.6 | 10.2 | 166.1 | 14.2 |
| 1 1 −13 | 1.7849 | 51.14 | 4 | 426.0 | 8.5 | 140.4 | 9.7 |
| 4 2 6 | 1.7699 | 51.60 | 4 | 190.0 | 1.7 | 86.3 | 3.6 |
| 2 0 13 | 1.7678 | 51.67 | 2 | 325.6 | 2.4 | 88.0 | 1.9 |
| 6 0 −9 | 1.7625 | 51.83 | 2 | 417.2 | 4.0 | 74.4 | 1.3 |
| 2 2 −10 | 1.7574 | 51.99 | 4 | 346.1 | 5.4 | 112.0 | 6.0 |
| 0 0 14 | 1.7573 | 52.00 | 2 | 386.3 | 3.4 | 164.2 | 6.5 |
| 5 1 −10 | 1.7550 | 52.07 | 4 | 288.3 | 3.7 | 83.2 | 3.3 |
| 4 0 11 | 1.7521 | 52.16 | 2 | 361.0 | 2.9 | 144.9 | 5.0 |
| 7 1 −2 | 1.7247 | 53.06 | 4 | 497.3 | 10.6 | 200.2 | 18.6 |
| 4 2 7 | 1.7070 | 53.65 | 4 | 110.3 | 0.5 | 72.0 | 2.4 |
| 3 1 −13 | 1.6976 | 53.97 | 4 | 235.5 | 2.3 | 111.1 | 5.6 |
| 7 1 −4 | 1.6968 | 54.00 | 4 | 149.2 | 0.9 | 102.8 | 4.8 |
| 1 3 3 | 1.6851 | 54.40 | 4 | 92.7 | 0.3 | 67.8 | 2.1 |
| 3 1 12 | 1.6849 | 54.41 | 4 | 227.9 | 2.1 | 34.9 | 0.5 |
| 7 1 2 | 1.6817 | 54.52 | 4 | 302.4 | 3.7 | 22.0 | 0.2 |
| 2 0 14 | 1.6533 | 55.54 | 2 | 363.1 | 2.6 | 98.6 | 2.1 |
| 6 2 −1 | 1.6531 | 55.55 | 4 | 171.9 | 1.1 | 80.1 | 2.8 |
| 6 2 −3 | 1.6402 | 56.02 | 4 | 262.6 | 2.6 | 107.1 | 4.9 |
| 6 2 1 | 1.6365 | 56.16 | 4 | 373.8 | 5.3 | 138.8 | 8.2 |
| 1 3 −5 | 1.6359 | 56.18 | 4 | 173.9 | 1.1 | 84.3 | 3.0 |
| 1 3 5 | 1.6226 | 56.69 | 4 | 278.1 | 2.9 | 35.4 | 0.5 |
| 6 2 2 | 1.6178 | 56.87 | 4 | 217.2 | 1.7 | 69.6 | 2.0 |
| 3 3 −1 | 1.6127 | 57.06 | 4 | 386.8 | 5.5 | 64.5 | 1.7 |
| 5 1 10 | 1.6079 | 57.25 | 4 | 278.9 | 2.8 | 57.1 | 1.3 |
| 3 3 −2 | 1.6062 | 57.31 | 4 | 281.1 | 2.9 | 44.5 | 0.8 |
| 6 2 −5 | 1.5999 | 57.56 | 4 | 392.3 | 5.5 | 149.5 | 9.1 |
| 5 1 −12 | 1.5989 | 57.60 | 4 | 251.7 | 2.3 | 77.7 | 2.5 |
| 3 3 −3 | 1.5931 | 57.83 | 4 | 372.2 | 4.9 | 62.4 | 1.6 |
| 6 2 3 | 1.5930 | 57.83 | 4 | 241.2 | 2.1 | 101.2 | 4.1 |
| 3 3 −4 | 1.5739 | 58.61 | 4 | 243.8 | 2.0 | 35.1 | 0.5 |
| 1 1 −15 | 1.5710 | 58.72 | 4 | 284.4 | 2.8 | 103.9 | 4.3 |
| 1 3 −7 | 1.5578 | 59.27 | 4 | 249.8 | 2.1 | 40.2 | 0.6 |
| 1 3 7 | 1.5417 | 59.95 | 4 | 637.7 | 13.3 | 142.6 | 7.8 |
| 2 2 12 | 1.5361 | 60.19 | 4 | 327.5 | 3.5 | 89.5 | 3.1 |
| 5 1 11 | 1.5347 | 60.26 | 4 | 271.9 | 2.4 | 68.5 | 1.8 |
| 3 3 −6 | 1.5197 | 60.91 | 4 | 237.7 | 1.8 | 105.3 | 4.1 |
| 4 2 10 | 1.5163 | 61.06 | 4 | 192.6 | 1.2 | 92.1 | 3.2 |
| 6 0 −13 | 1.4867 | 62.41 | 2 | 254.7 | 1.0 | 116.7 | 2.5 |
| 3 3 −7 | 1.4864 | 62.43 | 4 | 255.9 | 2.0 | 119.4 | 5.1 |
| 7 1 −10 | 1.4744 | 62.99 | 4 | 238.0 | 1.7 | 131.5 | 6.2 |
| 5 1 12 | 1.4654 | 63.43 | 4 | 361.1 | 3.8 | 83.8 | 2.5 |
| 2 2 13 | 1.4644 | 63.47 | 4 | 283.5 | 2.3 | 83.5 | 2.5 |
| 6 2 −9 | 1.4613 | 63.62 | 4 | 360.2 | 3.7 | 68.6 | 1.7 |
| 0 2 14 | 1.4584 | 63.76 | 4 | 336.9 | 3.2 | 157.0 | 8.6 |
| 4 2 11 | 1.4554 | 63.91 | 4 | 310.6 | 2.7 | 137.2 | 6.6 |
| 7 1 8 | 1.4452 | 64.42 | 4 | 469.1 | 6.1 | 80.6 | 2.2 |
| 1 1 −17 | 1.4007 | 66.72 | 4 | 294.6 | 2.2 | 112.0 | 4.1 |
| 2 2 14 | 1.3973 | 66.91 | 4 | 327.8 | 2.8 | 96.4 | 3.0 |
| 5 3 −6 | 1.3813 | 67.79 | 4 | 230.5 | 1.3 | 79.7 | 2.0 |
| 9 1 −2 | 1.3727 | 68.27 | 4 | 345.3 | 2.9 | 94.6 | 2.8 |
| 1 1 17 | 1.3726 | 68.28 | 4 | 308.2 | 2.3 | 138.5 | 6.1 |
| 3 3 9 | 1.3668 | 68.61 | 4 | 153.5 | 0.6 | 85.9 | 2.3 |

### Limits

As a test, six supercells were drawn from the harmonic phonons' own distribution of displacements, with zero-point motion. This is the rms force that the harmonic constants miss in them, as a share of the whole, at the first of 100, 300 and 600 K where it passes 40%. The test's supercell is smaller than the phonons', and has harmonic constants of its own. A large share need not shift an element's mean frequency much.

| T (K) | All atoms of S2 | N | As | Rb | Sr |
| --- | --- | --- | --- | --- | --- |
| 600 | 36% | 35% | 39% | 42% | 32% |

Texture, absorption, anomalous scattering and diffuse scattering are left out. For Rb in S2 42% of the rms force isn't harmonic at 600 K, so that element's motion is rough from there. No separate long-range electric term is added to the phonons, so the splitting of longitudinal from transverse optical modes is missing at Γ and rough near it.

## Local structure and the atoms' vibrations of polymorph S2

The phonons here are calculated in the learned interatomic potential that was used for the structure search.

Total scattering and X-ray absorption fine structure see distances between atoms, blurred by vibration. Neighbours tend to move together, so the blur is less than their separate motions would give. For two atoms joined by the unit vector d, the mean square relative displacement is σ² = d·U₁·d + d·U₂·d − 2⟨(d·u₁)(d·u₂)⟩, where U is an atom's own mean square displacement and the last term is summed over all the phonons with their phases.

### Polymorph S2

The phonons are the learned potential's, from a supercell of 1152 atoms and a mesh of 16×6×4 wave vectors. Distances are those of its static structure, with no thermal expansion.

#### Near contacts

Each row is a set of contacts that symmetry makes equal, in the first shell of its two elements. Two elements are listed if their shortest distance is within 1.25 times the larger of their nearest-neighbour distances. A shell ends at the widest gap in their distances that begins within 1.35 times the shortest. σ² is in Å². The last column is the share of the two atoms' separate motion at 300 K that their moving together removes.

| Pair | Length (Å) | In the primitive cell | σ² at 20 K | σ² at 100 K | σ² at 200 K | σ² at 300 K | σ² at 450 K | σ² at 600 K | Correlation |
| --- | --- | --- | --- | --- | --- | --- | --- | --- | --- |
| Rb–N | 3.212 | 2 | 0.0071 | 0.0117 | 0.0198 | 0.0285 | 0.0418 | 0.0553 | 31% |
| Rb–N | 3.444 | 2 | 0.0085 | 0.0163 | 0.0289 | 0.0421 | 0.0623 | 0.0826 | 17% |
| Rb–N | 3.482 | 2 | 0.0085 | 0.0166 | 0.0295 | 0.0430 | 0.0636 | 0.0843 | 15% |
| Rb–N | 3.509 | 2 | 0.0087 | 0.0171 | 0.0305 | 0.0445 | 0.0659 | 0.0874 | 16% |
| Sr–N | 2.459 | 2 | 0.0040 | 0.0041 | 0.0050 | 0.0063 | 0.0086 | 0.0110 | 77% |
| Sr–N | 2.470 | 2 | 0.0041 | 0.0043 | 0.0052 | 0.0066 | 0.0091 | 0.0117 | 77% |
| Sr–N | 2.473 | 2 | 0.0041 | 0.0043 | 0.0052 | 0.0067 | 0.0091 | 0.0118 | 77% |
| Sr–N | 2.478 | 2 | 0.0041 | 0.0043 | 0.0053 | 0.0068 | 0.0093 | 0.0120 | 78% |
| Sr–N | 2.483 | 2 | 0.0038 | 0.0041 | 0.0052 | 0.0066 | 0.0090 | 0.0116 | 71% |
| Sr–N | 2.494 | 2 | 0.0039 | 0.0042 | 0.0053 | 0.0068 | 0.0093 | 0.0120 | 69% |
| Sr–N | 2.496 | 2 | 0.0039 | 0.0043 | 0.0053 | 0.0068 | 0.0094 | 0.0121 | 70% |
| Sr–N | 2.496 | 2 | 0.0040 | 0.0043 | 0.0054 | 0.0070 | 0.0096 | 0.0124 | 69% |
| Sr–N | 2.509 | 2 | 0.0042 | 0.0046 | 0.0059 | 0.0076 | 0.0106 | 0.0137 | 72% |
| Sr–N | 2.517 | 2 | 0.0043 | 0.0047 | 0.0060 | 0.0078 | 0.0109 | 0.0141 | 72% |
| Sr–N | 2.519 | 2 | 0.0043 | 0.0047 | 0.0061 | 0.0080 | 0.0111 | 0.0144 | 70% |
| Sr–N | 2.569 | 2 | 0.0047 | 0.0054 | 0.0073 | 0.0097 | 0.0137 | 0.0179 | 64% |
| Sr–N | 2.645 | 4 | 0.0053 | 0.0060 | 0.0083 | 0.0112 | 0.0159 | 0.0207 | 52% |
| Sr–N | 2.660 | 4 | 0.0056 | 0.0064 | 0.0090 | 0.0122 | 0.0174 | 0.0227 | 51% |
| Sr–N | 2.660 | 4 | 0.0056 | 0.0064 | 0.0089 | 0.0121 | 0.0172 | 0.0226 | 51% |
| Sr–N | 2.663 | 4 | 0.0057 | 0.0065 | 0.0092 | 0.0125 | 0.0179 | 0.0234 | 50% |
| Rb–As | 3.455 | 4 | 0.0043 | 0.0077 | 0.0140 | 0.0206 | 0.0306 | 0.0407 | 50% |
| Rb–As | 3.467 | 4 | 0.0044 | 0.0080 | 0.0146 | 0.0215 | 0.0320 | 0.0426 | 49% |
| Rb–As | 3.478 | 4 | 0.0045 | 0.0087 | 0.0159 | 0.0235 | 0.0349 | 0.0465 | 50% |
| Rb–As | 3.484 | 2 | 0.0045 | 0.0082 | 0.0150 | 0.0221 | 0.0329 | 0.0437 | 51% |
| Rb–As | 3.515 | 2 | 0.0046 | 0.0088 | 0.0161 | 0.0237 | 0.0353 | 0.0469 | 52% |
| Rb–As | 3.535 | 2 | 0.0046 | 0.0089 | 0.0164 | 0.0242 | 0.0360 | 0.0478 | 47% |
| Rb–As | 3.564 | 2 | 0.0050 | 0.0100 | 0.0186 | 0.0275 | 0.0410 | 0.0545 | 46% |
| Rb–As | 3.590 | 2 | 0.0051 | 0.0101 | 0.0188 | 0.0277 | 0.0413 | 0.0549 | 42% |
| Rb–As | 3.612 | 4 | 0.0053 | 0.0115 | 0.0215 | 0.0319 | 0.0475 | 0.0633 | 33% |
| Rb–As | 3.694 | 4 | 0.0062 | 0.0147 | 0.0278 | 0.0413 | 0.0617 | 0.0822 | 29% |
| Rb–As | 3.696 | 4 | 0.0060 | 0.0138 | 0.0262 | 0.0388 | 0.0580 | 0.0772 | 33% |
| Rb–As | 3.717 | 2 | 0.0061 | 0.0136 | 0.0257 | 0.0381 | 0.0569 | 0.0758 | 31% |
| Rb–As | 3.718 | 4 | 0.0060 | 0.0135 | 0.0255 | 0.0379 | 0.0566 | 0.0753 | 28% |
| Rb–As | 3.744 | 2 | 0.0063 | 0.0144 | 0.0272 | 0.0404 | 0.0604 | 0.0804 | 29% |
| Rb–As | 3.745 | 4 | 0.0061 | 0.0139 | 0.0263 | 0.0390 | 0.0582 | 0.0774 | 26% |
| Rb–As | 4.061 | 2 | 0.0095 | 0.0287 | 0.0559 | 0.0834 | 0.1249 | 0.1664 | −4% |
| Sr–As | 3.203 | 4 | 0.0032 | 0.0046 | 0.0077 | 0.0112 | 0.0165 | 0.0219 | 60% |
| Sr–As | 3.214 | 4 | 0.0032 | 0.0046 | 0.0078 | 0.0113 | 0.0167 | 0.0222 | 60% |
| Sr–As | 3.218 | 4 | 0.0032 | 0.0046 | 0.0079 | 0.0115 | 0.0169 | 0.0224 | 60% |
| Sr–As | 3.226 | 4 | 0.0033 | 0.0051 | 0.0088 | 0.0128 | 0.0189 | 0.0251 | 61% |
| Sr–As | 3.276 | 2 | 0.0035 | 0.0056 | 0.0097 | 0.0142 | 0.0210 | 0.0279 | 56% |
| Sr–As | 3.285 | 2 | 0.0035 | 0.0056 | 0.0098 | 0.0143 | 0.0211 | 0.0280 | 54% |
| Sr–As | 3.315 | 2 | 0.0036 | 0.0059 | 0.0103 | 0.0151 | 0.0223 | 0.0296 | 53% |
| Sr–As | 3.328 | 2 | 0.0038 | 0.0063 | 0.0111 | 0.0163 | 0.0242 | 0.0321 | 53% |
| Rb–Rb | 3.578 | 2 | 0.0051 | 0.0105 | 0.0196 | 0.0290 | 0.0432 | 0.0575 | 63% |
| Rb–Rb | 3.589 | 2 | 0.0049 | 0.0099 | 0.0185 | 0.0273 | 0.0407 | 0.0542 | 55% |
| Rb–Rb | 3.729 | 2 | 0.0056 | 0.0121 | 0.0228 | 0.0338 | 0.0504 | 0.0671 | 51% |
| Rb–Rb | 3.759 | 2 | 0.0056 | 0.0122 | 0.0229 | 0.0340 | 0.0507 | 0.0675 | 49% |
| Rb–Rb | 3.782 | 2 | 0.0058 | 0.0130 | 0.0246 | 0.0365 | 0.0544 | 0.0725 | 54% |
| Rb–Rb | 3.898 | 2 | 0.0062 | 0.0147 | 0.0281 | 0.0417 | 0.0623 | 0.0830 | 38% |
| Rb–Rb | 3.991 | 2 | 0.0072 | 0.0188 | 0.0362 | 0.0539 | 0.0805 | 0.1073 | 31% |
| Rb–Rb | 4.132 | 4 | 0.0063 | 0.0153 | 0.0291 | 0.0433 | 0.0647 | 0.0861 | 32% |
| Rb–Rb | 4.279 | 2 | 0.0065 | 0.0160 | 0.0306 | 0.0456 | 0.0681 | 0.0907 | 33% |
| Rb–Rb | 4.296 | 2 | 0.0066 | 0.0160 | 0.0307 | 0.0456 | 0.0682 | 0.0908 | 32% |
| Rb–Rb | 4.359 | 4 | 0.0067 | 0.0169 | 0.0325 | 0.0483 | 0.0723 | 0.0962 | 22% |
| Rb–Rb | 4.446 | 4 | 0.0070 | 0.0180 | 0.0346 | 0.0515 | 0.0770 | 0.1025 | 21% |
| Rb–Rb | 4.550 | 4 | 0.0067 | 0.0170 | 0.0326 | 0.0485 | 0.0724 | 0.0965 | 23% |
| Rb–Rb | 4.581 | 4 | 0.0067 | 0.0168 | 0.0322 | 0.0480 | 0.0717 | 0.0955 | 23% |
| Rb–Rb | 4.741 | 2 | 0.0079 | 0.0216 | 0.0418 | 0.0623 | 0.0932 | 0.1242 | 31% |
| Rb–Rb | 4.800 | 4 | 0.0092 | 0.0285 | 0.0555 | 0.0829 | 0.1241 | 0.1653 | 11% |
| Rb–Rb | 4.806 | 4 | 0.0077 | 0.0209 | 0.0405 | 0.0603 | 0.0902 | 0.1202 | 19% |
| Rb–Sr | 3.585 | 2 | 0.0044 | 0.0089 | 0.0165 | 0.0244 | 0.0363 | 0.0483 | 50% |
| Rb–Sr | 3.620 | 2 | 0.0038 | 0.0068 | 0.0123 | 0.0181 | 0.0270 | 0.0358 | 47% |
| Rb–Sr | 3.632 | 2 | 0.0042 | 0.0081 | 0.0148 | 0.0219 | 0.0325 | 0.0433 | 47% |
| Rb–Sr | 3.677 | 2 | 0.0041 | 0.0078 | 0.0143 | 0.0211 | 0.0313 | 0.0416 | 43% |
| Rb–Sr | 3.709 | 4 | 0.0046 | 0.0095 | 0.0176 | 0.0260 | 0.0388 | 0.0516 | 45% |
| Rb–Sr | 3.711 | 2 | 0.0042 | 0.0081 | 0.0148 | 0.0218 | 0.0325 | 0.0432 | 43% |
| Rb–Sr | 3.820 | 4 | 0.0049 | 0.0106 | 0.0198 | 0.0294 | 0.0438 | 0.0583 | 40% |
| Rb–Sr | 3.827 | 2 | 0.0053 | 0.0123 | 0.0232 | 0.0344 | 0.0513 | 0.0683 | 39% |
| Rb–Sr | 3.834 | 2 | 0.0055 | 0.0129 | 0.0245 | 0.0363 | 0.0542 | 0.0721 | 39% |
| Rb–Sr | 3.859 | 2 | 0.0042 | 0.0082 | 0.0150 | 0.0221 | 0.0329 | 0.0437 | 42% |
| Rb–Sr | 3.862 | 4 | 0.0051 | 0.0113 | 0.0213 | 0.0315 | 0.0470 | 0.0626 | 40% |
| Rb–Sr | 3.878 | 4 | 0.0051 | 0.0114 | 0.0214 | 0.0317 | 0.0473 | 0.0629 | 38% |
| Rb–Sr | 3.895 | 2 | 0.0058 | 0.0143 | 0.0272 | 0.0404 | 0.0603 | 0.0803 | 36% |
| Rb–Sr | 3.902 | 2 | 0.0040 | 0.0076 | 0.0140 | 0.0206 | 0.0306 | 0.0407 | 43% |
| Rb–Sr | 3.930 | 2 | 0.0042 | 0.0080 | 0.0148 | 0.0218 | 0.0324 | 0.0431 | 44% |
| Rb–Sr | 4.057 | 4 | 0.0050 | 0.0114 | 0.0215 | 0.0319 | 0.0476 | 0.0634 | 27% |
| Rb–Sr | 4.194 | 4 | 0.0052 | 0.0121 | 0.0228 | 0.0338 | 0.0504 | 0.0671 | 25% |
| Rb–Sr | 4.217 | 2 | 0.0046 | 0.0100 | 0.0187 | 0.0277 | 0.0413 | 0.0549 | 39% |
| Rb–Sr | 4.266 | 4 | 0.0053 | 0.0124 | 0.0235 | 0.0349 | 0.0520 | 0.0692 | 23% |
| Rb–Sr | 4.329 | 4 | 0.0060 | 0.0153 | 0.0293 | 0.0436 | 0.0652 | 0.0868 | 21% |

Where a shell is narrow, a measurement sees its thermal σ² and the static variance of its lengths added together. By kind, and split at any gap of over 0.2 Å, these are:

| Pair | Contacts in the primitive cell | Mean length (Å) | Static variance (Å²) | Thermal σ² at 20 K (Å²) | At 300 K | Range of lengths (Å) | Range of σ² at 300 K |
| --- | --- | --- | --- | --- | --- | --- | --- |
| Rb–N from 3.21 Å | 2 | 3.212 | 0.0000 | 0.0071 | 0.0285 | 3.212 to 3.212 | 0.0285 to 0.0285 |
| Rb–N from 3.44 Å | 6 | 3.478 | 0.0007 | 0.0085 | 0.0432 | 3.444 to 3.509 | 0.0421 to 0.0445 |
| Sr–N | 40 | 2.561 | 0.0066 | 0.0047 | 0.0091 | 2.459 to 2.663 | 0.0063 to 0.0125 |
| Rb–As from 3.46 Å | 46 | 3.603 | 0.0119 | 0.0053 | 0.0310 | 3.455 to 3.745 | 0.0206 to 0.0413 |
| Rb–As from 4.06 Å | 2 | 4.061 | 0.0000 | 0.0095 | 0.0834 | 4.061 to 4.061 | 0.0834 to 0.0834 |
| Sr–As | 24 | 3.244 | 0.0018 | 0.0033 | 0.0128 | 3.203 to 3.328 | 0.0112 to 0.0163 |
| Rb–Rb | 48 | 4.291 | 0.1569 | 0.0067 | 0.0490 | 3.578 to 4.806 | 0.0273 to 0.0829 |
| Rb–Sr | 56 | 3.926 | 0.0492 | 0.0049 | 0.0299 | 3.585 to 4.329 | 0.0181 to 0.0436 |

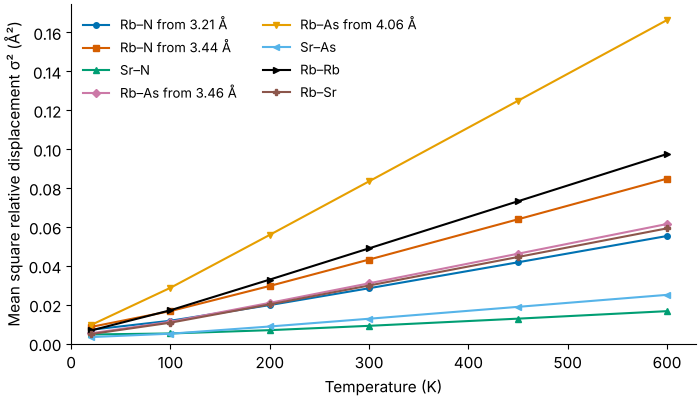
The mean σ² of each kind of near contact in S2. A stiff bond has a small value that rises slowly.

#### Pair distribution

Every pair within 13.5 Å adds a Gaussian of variance σ² at its distance. With ρᵢⱼ(r) the pairs of two elements per Å and per atom, each counted from both of its atoms, ρ the atoms per Å³ and w an element's weight, G(r) = Σ wᵢ·wⱼ·ρᵢⱼ(r)/(⟨w⟩²·r) − 4πr·ρ. Here ρ = 1/33.730. For X-rays w is taken as the atomic number, and for neutrons it is the natural element's scattering length in pymatgen's table. At 300 K, in 1/Å²:

| r (Å) | X-rays | neutrons |
| --- | --- | --- |
| 1.20 | −0.45 | −0.45 |
| 1.30 | −0.48 | −0.48 |
| 1.40 | −0.52 | −0.52 |
| 1.50 | −0.56 | −0.56 |
| 1.60 | −0.60 | −0.60 |
| 1.70 | −0.63 | −0.63 |
| 1.80 | −0.67 | −0.67 |
| 1.90 | −0.71 | −0.71 |
| 2.00 | −0.75 | −0.75 |
| 2.10 | −0.78 | −0.78 |
| 2.20 | −0.82 | −0.81 |
| 2.30 | −0.81 | −0.66 |
| 2.40 | −0.59 | 0.47 |
| 2.50 | −0.36 | 1.68 |
| 2.60 | −0.53 | 1.04 |
| 2.70 | −0.75 | 0.17 |
| 2.80 | −0.94 | −0.58 |
| 2.90 | −1.04 | −0.96 |
| 3.00 | −0.93 | −0.94 |
| 3.10 | −0.41 | −0.56 |
| 3.20 | 0.30 | −0.04 |
| 3.30 | 0.65 | 0.22 |
| 3.40 | 1.31 | 0.67 |
| 3.50 | 2.20 | 1.36 |
| 3.60 | 2.44 | 1.70 |
| 3.70 | 1.99 | 1.53 |
| 3.80 | 1.34 | 1.07 |
| 3.90 | 1.06 | 0.63 |
| 4.00 | 0.89 | 0.30 |
| 4.10 | 0.51 | 0.03 |
| 4.20 | 0.17 | −0.11 |
| 4.30 | 0.00 | −0.05 |
| 4.40 | −0.21 | −0.03 |
| 4.50 | −0.54 | −0.27 |
| 4.60 | −0.79 | −0.57 |
| 4.70 | −0.85 | −0.60 |
| 4.80 | −0.73 | −0.48 |
| 4.90 | −0.68 | −0.45 |
| 5.00 | −0.66 | −0.43 |
| 5.10 | −0.52 | −0.31 |
| 5.20 | −0.58 | −0.38 |
| 5.30 | −0.98 | −0.68 |
| 5.40 | −1.29 | −0.81 |
| 5.50 | −1.31 | −0.59 |
| 5.60 | −1.07 | −0.05 |
| 5.70 | −0.58 | 0.52 |
| 5.80 | 0.01 | 0.74 |
| 5.90 | 0.54 | 0.74 |
| 6.00 | 0.98 | 0.87 |
| 6.10 | 1.29 | 1.05 |
| 6.20 | 1.34 | 1.02 |
| 6.30 | 1.09 | 0.75 |
| 6.40 | 0.69 | 0.30 |
| 6.50 | 0.31 | −0.17 |
| 6.60 | 0.14 | −0.37 |
| 6.70 | 0.29 | −0.18 |
| 6.80 | 0.60 | 0.25 |
| 6.90 | 0.71 | 0.43 |
| 7.00 | 0.55 | 0.18 |
| 7.10 | 0.19 | −0.25 |
| 7.20 | −0.42 | −0.70 |
| 7.30 | −1.02 | −1.07 |
| 7.40 | −1.32 | −1.23 |
| 7.50 | −1.23 | −1.17 |
| 7.60 | −0.89 | −0.88 |
| 7.70 | −0.37 | −0.34 |
| 7.80 | 0.17 | 0.24 |
| 7.90 | 0.58 | 0.62 |
| 8.00 | 0.76 | 0.70 |

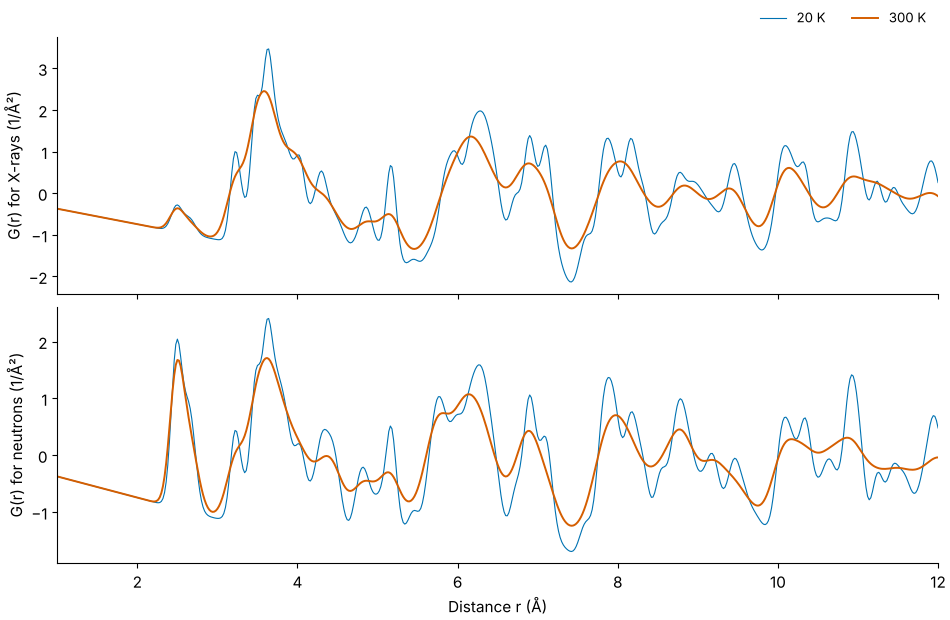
The reduced pair distribution function of S2 at 20 and 300 K, weighted for X-rays and for neutrons. The peaks' widths come from harmonic vibration alone, with no instrument's blur.

#### Kinetic energies and isotopes

An atom's kinetic energy K is half of its share of every mode's energy, and its mean force constant is its mass times its mean square angular frequency. K exceeds the classical 3kT/2 by an amount that, when hot, goes as the force constant over the mass, so among one element's sites the stiffest draws the heavy isotopes most. Modes too soft to count elsewhere are given their classical energy here. For a nominal isotope one unit heavier than the element's mean mass m, whether or not it has one, ln β = (K/kT − 3/2)/(m + 1), to first order in the mass. For the first site below at 300 K that is (47.099/25.852 − 1.5)/(14.01 + 1) = 21.45×10⁻³. Between two phases at equilibrium the difference of their 1000 ln β is the vibrational part of the fractionation, per thousand. In the heaviest elements the nucleus's size matters more.

| Element | Atoms | Nearest neighbour (Å) | K at 20 K (meV) | K at 300 K | K at 600 K | Force constant (N/m) | 1000 ln β at 300 K | At 600 K |
| --- | --- | --- | --- | --- | --- | --- | --- | --- |
| N | 2 | 2.473 | 30.826 | 47.099 | 81.878 | 97 | 21.45 | 5.57 |
| N | 2 | 2.478 | 30.913 | 47.133 | 81.896 | 98 | 21.53 | 5.59 |
| N | 2 | 2.470 | 31.188 | 47.289 | 81.981 | 100 | 21.94 | 5.70 |
| N | 2 | 2.459 | 31.050 | 47.152 | 81.903 | 98 | 21.58 | 5.60 |
| As | 2 | 3.214 | 9.611 | 39.659 | 77.999 | 53 | 0.45 | 0.11 |
| As | 2 | 3.218 | 9.408 | 39.622 | 77.980 | 50 | 0.43 | 0.11 |
| As | 2 | 3.203 | 9.526 | 39.630 | 77.984 | 51 | 0.43 | 0.11 |
| As | 2 | 3.226 | 9.334 | 39.621 | 77.980 | 50 | 0.43 | 0.11 |
| Rb | 2 | 3.444 | 5.793 | 39.079 | 77.707 | 20 | 0.13 | 0.03 |
| Rb | 2 | 3.467 | 6.363 | 39.145 | 77.740 | 25 | 0.16 | 0.04 |
| Rb | 2 | 3.509 | 5.785 | 39.080 | 77.707 | 21 | 0.13 | 0.03 |
| Rb | 2 | 3.455 | 6.525 | 39.166 | 77.750 | 26 | 0.17 | 0.04 |
| Rb | 2 | 3.482 | 5.521 | 39.053 | 77.694 | 19 | 0.12 | 0.03 |
| Rb | 2 | 3.478 | 6.501 | 39.169 | 77.752 | 27 | 0.17 | 0.04 |
| Rb | 2 | 3.212 | 6.537 | 39.178 | 77.757 | 27 | 0.18 | 0.04 |
| Rb | 2 | 3.484 | 6.043 | 39.105 | 77.720 | 22 | 0.15 | 0.04 |
| Sr | 2 | 2.483 | 11.535 | 40.120 | 78.234 | 95 | 0.59 | 0.15 |
| Sr | 2 | 2.496 | 11.567 | 40.117 | 78.232 | 94 | 0.58 | 0.15 |
| Sr | 2 | 2.470 | 12.185 | 40.280 | 78.316 | 106 | 0.66 | 0.17 |
| Sr | 2 | 2.459 | 12.252 | 40.298 | 78.326 | 107 | 0.66 | 0.17 |
| Sr | 2 | 2.496 | 11.763 | 40.160 | 78.255 | 97 | 0.60 | 0.15 |
| Sr | 2 | 2.494 | 11.545 | 40.117 | 78.233 | 94 | 0.58 | 0.15 |
| Sr | 2 | 2.473 | 12.314 | 40.313 | 78.333 | 108 | 0.67 | 0.17 |
| Sr | 2 | 2.478 | 11.806 | 40.171 | 78.260 | 98 | 0.61 | 0.15 |

### Limits

As a test, six supercells were drawn from the harmonic phonons' own distribution of displacements, with zero-point motion. This is the rms force that the harmonic constants miss in them, as a share of the whole, at the first of 100, 300 and 600 K where it passes 40%. The test's supercell is smaller than the phonons', and has harmonic constants of its own. A large share need not shift an element's mean frequency much.

| T (K) | All atoms of S2 | N | As | Rb | Sr |
| --- | --- | --- | --- | --- | --- |
| 600 | 36% | 35% | 39% | 42% | 32% |

The motion is harmonic, so the peaks are symmetric. These values have no error bar of their own. For Rb in S2 42% of the rms force isn't harmonic at 600 K, so that element's motion is rough from there. No separate long-range electric term is added to the phonons, so the splitting of longitudinal from transverse optical modes is missing at Γ and rough near it.

## Optical properties of Rb2Sr2AsN in polymorph S2

It is one ordered structure, in space group P21/m.

#### Set-up

The cell has 48 atoms, and these vectors in Å, which fix the axes x, y and z and all fractional coordinates: a₁ = (5.2069, 0.0000, -0.0005); a₂ = (0.0005, 12.7152, -0.0284); a₃ = (0.0040, 2.2669, 24.4553). The ground state is that of r²SCAN+rVV10 in VASP, at 600 eV on a 5×2×1 mesh, with 464 valence electrons.

```
       N       E                     dE             d eps       ncg     rms          rms(c)
DAV:   1    -0.785258779634E+03   -0.78526E+03   -0.14255E+01  3744   0.106E+01    0.563E+01
DAV:   2    -0.785015603219E+03    0.24318E+00   -0.91512E-01  4856   0.302E+00    0.301E+01
DAV:   3    -0.785021529329E+03   -0.59261E-02   -0.52653E-01  5248   0.150E+00    0.127E+01
DAV:   4    -0.785038041601E+03   -0.16512E-01   -0.78987E-02  6056   0.608E-01    0.182E+01
DAV:   5    -0.785017275387E+03    0.20766E-01   -0.11083E-01  4688   0.746E-01    0.112E+01
DAV:   6    -0.785016522588E+03    0.75280E-03   -0.12911E-02  4712   0.261E-01    0.760E+00
DAV:   7    -0.785016451298E+03    0.71290E-04   -0.18777E-03  5816   0.114E-01    0.658E+00
DAV:   8    -0.785016154359E+03    0.29694E-03   -0.78939E-04  4728   0.642E-02    0.461E+00
DAV:   9    -0.785015728694E+03    0.42566E-03   -0.13701E-03  4464   0.780E-02    0.309E+00
DAV:  10    -0.785015558409E+03    0.17028E-03   -0.54730E-04  3976   0.476E-02    0.175E+00
DAV:  11    -0.785015518657E+03    0.39752E-04   -0.71713E-05  3048   0.238E-02    0.136E+00
DAV:  12    -0.785015479023E+03    0.39634E-04   -0.12716E-04  3376   0.283E-02    0.535E-01
DAV:  13    -0.785015457162E+03    0.21861E-04   -0.46397E-05  2568   0.224E-02    0.204E-01
DAV:  14    -0.785015454376E+03    0.27857E-05   -0.14959E-05  2040   0.153E-02
   1 F= -.78501545E+03 E0= -.78501545E+03  d E =-.145828E-07
```

Its density was then held while many empty bands were found on other meshes. ε₂ is the sum of the squared dipoles of all the vertical transitions at each energy, broadened by Gaussians of 0.1 eV, since tetrahedra need too much memory in so large a cell. This treats electrons and holes as independent, so it has no excitons, no local fields and no transitions that need a phonon. These are the optical run's main settings.

```
ENCUT = 600
NBANDS = 673
ISMEAR = 0
SIGMA = 0.1
METAGGA = R2SCAN
LUSE_VDW = True
BPARAM = 11.95
CPARAM = 0.0093
ICHARG = 11
LOPTICS = True
OMEGAMAX = 120
NEDOS = 12001
CSHIFT = 1e-06
```

#### Convergence

Both meshes are moved off Γ by half a step, along each axis that has more than one point. A point that lies right on a light band's edge gives that edge too much weight, and here the edge is at Γ.

On the 4×1×1 mesh VASP's real part begins with the static tensor:

```
  frequency dependent      REAL DIELECTRIC FUNCTION (independent particle, no local field effects) density-density
     E(ev)        X           Y           Z
    0.000000    5.984995    9.532539    8.352428
```

On the 5×2×1 mesh VASP's real part begins with the static tensor:

```
  frequency dependent      REAL DIELECTRIC FUNCTION (independent particle, no local field effects) density-density
     E(ev)        X           Y           Z
    0.000000    6.127079    7.428550    7.588395
```

| Mesh | Distinct points | Bands | Complete to (eV) | Least direct gap (eV) | ε₁(0) along x | Along y | Along z | Mean |
| --- | --- | --- | --- | --- | --- | --- | --- | --- |
| 4×1×1 | 2 | 688 | 20.74 | 0.476 | 5.975 | 9.508 | 8.333 | 7.939 |
| 5×2×1 | 5 | 688 | 20.76 | 0.624 | 6.122 | 7.420 | 7.576 | 7.039 |

A run is complete up to its top band's lowest level, measured from the valence top. VASP rounds the number of bands up to suit its processors, so two meshes can have unlike numbers. The finer mesh is the one used from here on. As a check, the static limit was also summed directly from the dipoles at the mesh's points, as ε = 1 + (8π e²/V) Σ w r²/ΔE, where r² is the squared dipole as a mean over x, y and z, with e² = 14.400 eV Å, V = 1619.45 Å³ and w each point's weight with its spins. That gives 7.041, against 7.048 from VASP. Up to 18 eV, where both runs are complete, this sum is 7.643 on the coarser mesh and 6.744 on the finer. The table shows how this sum and the oscillator strengths build up with the transitions' energy.

| Up to (eV) | ε₁(0) so far | Electrons' worth of strength |
| --- | --- | --- |
| 1 | 1.267 | 0.24 |
| 2 | 2.640 | 3.96 |
| 3 | 3.963 | 13.56 |
| 4 | 4.905 | 26.78 |
| 5 | 5.485 | 40.53 |
| 6 | 5.897 | 54.94 |
| 7 | 6.102 | 64.97 |
| 8 | 6.263 | 75.60 |
| 10 | 6.473 | 94.78 |
| 12 | 6.554 | 106.05 |
| 14 | 6.603 | 115.75 |
| 16 | 6.665 | 132.46 |
| 18 | 6.744 | 159.11 |
| 20 | 6.822 | 192.08 |
| 22 | 6.901 | 233.14 |
| 24 | 6.952 | 264.82 |
| 26 | 6.996 | 296.85 |
| 28 | 7.017 | 314.33 |
| 30 | 7.028 | 325.08 |
| all | 7.041 | 342.25 |

A complete set of bands would give about the cell's 464 electrons, so 122 are missing, all in transitions above 20.76 eV. One electron's strength at the energy ΔE adds (4π e² ħ²/mV)/ΔE² = 0.85 eV²/ΔE² to the static permittivity. So the permittivity here is too low, by at most 122 × 0.85/20.76² = 0.24, and by less as far as those transitions lie higher.

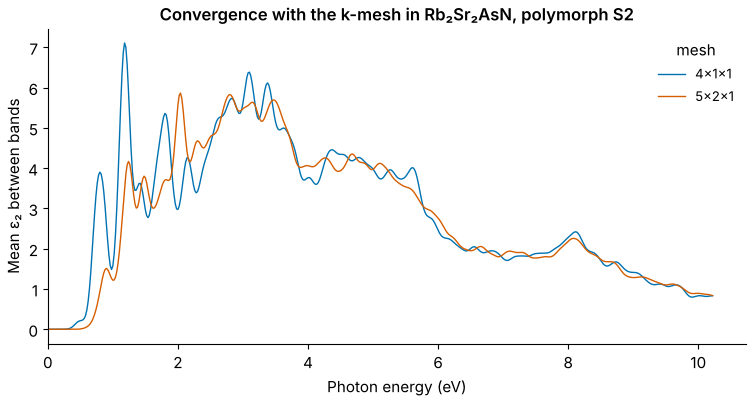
The mean ε₂ of transitions between bands on each k-mesh, as calculated, with no shift and no further smoothing.

#### The gap

The band edges were sought on the finer mesh and in a further run at the held density, at Γ and at the band edges' own points. These are VASP's levels in eV round the gap, where the edges and the least direct gap lie.

```
 k-point     2 :       0.2000    0.0000    0.0000
  band No.  band energies     occupation
    231       2.2432      2.00000
    232       2.2490      2.00000
    233       2.9788      0.00000
    234       3.3070      0.00000
 k-point     3 :       0.0000    0.0000    0.0000
  band No.  band energies     occupation
    231       2.2026      2.00000
    232       2.2339      2.00000
    233       2.4638      0.00000
    234       3.0748      0.00000
```

So r²SCAN+rVV10 has the valence top at (0.2, 0, 0) and the conduction bottom at Γ, and its gap is 2.4638 − 2.2490 = 0.215 eV. The least direct gap is 0.230 eV, at Γ.

A semilocal functional tends to make gaps too narrow, so the levels were calculated again in the hybrid HSE06. A gap needs fewer k-points than a spectrum does. It was run at 500 eV on a 3×2×1 mesh, with the band edges' own points added at no weight where the mesh lacks them. r²SCAN was run first with the same settings and no rVV10, to give the starting orbitals and a gap to compare with.

```
 k-point     5 :       0.2000    0.0000    0.0000
  band No.  band energies     occupation
    231       2.2810      2.00000
    232       2.2871      2.00000
    233       3.0598      0.00000
    234       3.3916      0.00000
 k-point     1 :       0.0000    0.0000    0.0000
  band No.  band energies     occupation
    231       2.2429      2.00000
    232       2.2750      2.00000
    233       2.5485      0.00000
    234       3.1557      0.00000
```

Its gap is 2.5485 − 2.2871 = 0.261 eV, and its least direct gap among these few points 0.274 eV. The hybrid then took these settings and cycles.

```
ENCUT = 500
NBANDS = 256
GGA = PE
LHFCALC = True
HFSCREEN = 0.20787
PRECFOCK = Fast
```

```
       N       E                     dE             d eps       ncg     rms          rms(c)
DAV:   1    -0.313377991984E+03   -0.31338E+03   -0.15171E+01  2640   0.123E+01    0.293E+01
DAV:   2    -0.313467561292E+03   -0.89569E-01   -0.76001E-01  4160   0.191E+00    0.377E+01
DAV:   3    -0.313451103383E+03    0.16458E-01   -0.67605E-02  3200   0.513E-01    0.300E+01
DAV:   4    -0.313434806921E+03    0.16296E-01   -0.17742E-02  2400   0.320E-01    0.228E+01
DAV:   5    -0.313427762293E+03    0.70446E-02   -0.15277E-02  2208   0.259E-01    0.173E+01
DAV:   6    -0.313424705751E+03    0.30565E-02   -0.39379E-03  2128   0.187E-01    0.129E+01
DAV:   7    -0.313422597362E+03    0.21084E-02   -0.94226E-04  1520   0.154E-01    0.966E+00
DAV:   8    -0.313421454262E+03    0.11431E-02   -0.10256E-03  1536   0.123E-01    0.716E+00
DAV:   9    -0.313420891399E+03    0.56286E-03   -0.63338E-04  1520   0.112E-01    0.532E+00
DAV:  10    -0.313420594238E+03    0.29716E-03   -0.50025E-04  1584   0.103E-01
   1 F= -.31342059E+03 E0= -.31342059E+03  d E =-.567682E-14
```

These are its levels at every point that was run.

```
 k-point     1 :       0.0000    0.0000    0.0000
  band No.  band energies     occupation
    231       1.8343      2.00000
    232       1.8984      2.00000
    233       2.4675      0.00000
    234       3.1243      0.00000
 k-point     2 :       0.3333    0.0000    0.0000
  band No.  band energies     occupation
    231       1.7765      2.00000
    232       1.8157      2.00000
    233       3.4831      0.00000
    234       3.6977      0.00000
 k-point     3 :       0.0000    0.5000    0.0000
  band No.  band energies     occupation
    231       1.8431      2.00000
    232       1.8544      2.00000
    233       3.1939      0.00000
    234       3.2054      0.00000
 k-point     4 :       0.3333    0.5000    0.0000
  band No.  band energies     occupation
    231       1.7299      2.00000
    232       1.7409      2.00000
    233       3.6537      0.00000
    234       3.6760      0.00000
 k-point     5 :       0.2000    0.0000    0.0000
  band No.  band energies     occupation
    231       1.8694      2.00000
    232       1.8750      2.00000
    233       3.0200      0.00000
    234       3.3880      0.00000
```

The valence top lies at Γ and the conduction bottom at Γ, so the gap is 2.4675 − 1.8984 = 0.569 eV. Among these points the least direct gap is 0.569 eV, at Γ. At the same settings the hybrid thus changes the gap by +0.308 eV. Those settings, with no rVV10, a lower cutoff and fewer points, take the gap from r²SCAN+rVV10's 0.215 to 0.261 eV, which no error bar here covers. Against the gap of the spectrum's own bands, HSE06's lies 0.5691 − 0.2148 = 0.3543 eV higher. Moving all their empty levels up by that puts their least direct gap at 0.230 + 0.354 = 0.58 eV.

For an error bar both were run again on a 2×1×1 mesh. First r²SCAN, then HSE06:

```
 k-point     3 :       0.2000    0.0000    0.0000
  band No.  band energies     occupation
    231       2.2791      2.00000
    232       2.2856      2.00000
    233       3.0689      0.00000
    234       3.3984      0.00000
 k-point     1 :       0.0000    0.0000    0.0000
  band No.  band energies     occupation
    231       2.2419      2.00000
    232       2.2851      2.00000
    233       2.5521      0.00000
    234       3.1620      0.00000
```

```
 k-point     1 :       0.0000    0.0000    0.0000
  band No.  band energies     occupation
    231       1.8275      2.00000
    232       1.8979      2.00000
    233       2.4877      0.00000
    234       3.1449      0.00000
```

Here the gaps are 2.5521 − 2.2856 = 0.266 eV and 2.4877 − 1.8979 = 0.590 eV, so the hybrid's change is +0.323 eV. HSE06's gaps on the two meshes differ by |0.5691 − 0.5898| = 0.0207 eV.

Heavy atoms' orbitals make up part of the band edges, so r²SCAN was also run with spinors and spin–orbit coupling, self-consistently on a 3×1×1 mesh with the band edges' own points added. These are the edges without the coupling, and then with it, where each level holds one electron.

```
 k-point     3 :       0.2000    0.0000    0.0000
  band No.  band energies     occupation
    231       1.7817      2.00000
    232       1.7880      2.00000
    233       2.5656      0.00000
    234       2.8973      0.00000
 k-point     1 :       0.0000    0.0000    0.0000
  band No.  band energies     occupation
    231       1.7414      2.00000
    232       1.7771      2.00000
    233       2.0541      0.00000
    234       2.6618      0.00000
```

```
 k-point     4 :       0.2000    0.0000    0.0000
  band No.  band energies     occupation
    461       1.7844      1.00000
    462       1.7857      1.00000
    463       1.7923      1.00000
    464       1.7934      1.00000
    465       2.5666      0.00000
    466       2.5666      0.00000
    467       2.8982      0.00000
    468       2.8982      0.00000
 k-point     1 :       0.0000    0.0000    0.0000
  band No.  band energies     occupation
    461       1.7445      1.00000
    462       1.7445      1.00000
    463       1.7784      1.00000
    464       1.7784      1.00000
    465       2.0549      0.00000
    466       2.0549      0.00000
    467       2.6631      0.00000
    468       2.6631      0.00000
```

The gap goes from 2.0541 − 1.7880 = 0.266 eV to 2.0549 − 1.7934 = 0.261 eV, a change of -0.005 eV. Added to HSE06's gap, that gives 0.56 eV. The spectrum below leaves the coupling out.

#### Which transitions are allowed

A transition's oscillator strength along an axis is f = ΔE |r|² / (ħ²/2m), with r the dipole between its two states, read from VASP's file WAVEDER. It is added up over degenerate levels, for one spin. ħ²/2m is 3.810 eV Å². Here and below, physical constants are CODATA's. V1 is the highest filled band and C1 the lowest empty one. Here a transition counts as allowed if f reaches 0.05 along some axis, as forbidden if it stays under 0.001, and as weak in between. These are the lowest at the points of the further run, among those from at most the 11 highest filled bands to at most the 7 lowest empty ones, with r²SCAN+rVV10's own energies.

At (0.1, 0.25, 0):

| ΔE (eV) | From | To | r² along x, y, z (Å²) | f along x | f along y | f along z | Kind |
| --- | --- | --- | --- | --- | --- | --- | --- |
| 0.624 | V1 (N p 62%, As p 17% and Sr d 12%) | C1 (As p 25%, Rb s 25% and N p 10%) | 0.0217, 0.0124, 0.0067 | 0.0036 | 0.0020 | 0.0011 | weak |
| 0.645 | V2 (N p 68%, Sr d 12% and As p 11%) | C1 (As p 25%, Rb s 25% and N p 10%) | 0.0127, 0.0048, 0.0048 | 0.0021 | 0.0008 | 0.0008 | weak |
| 0.663 | V3 (N p 50% and As p 33%) | C1 (As p 25%, Rb s 25% and N p 10%) | 0.0006, 0.0072, 0.0001 | 0.0001 | 0.0013 | 0.0000 | weak |
| 0.684 | V4 (N p 55% and As p 26%) | C1 (As p 25%, Rb s 25% and N p 10%) | 0.0002, 0.0005, 0.0027 | 0.0000 | 0.0001 | 0.0005 | forbidden |
| 0.718 | V5 (N p 56% and As p 24%) | C1 (As p 25%, Rb s 25% and N p 10%) | 0.0169, 0.0341, 0.0206 | 0.0032 | 0.0064 | 0.0039 | weak |
| 0.734 | V6 (N p 65% and As p 15%) | C1 (As p 25%, Rb s 25% and N p 10%) | 0.0067, 0.0535, 0.0045 | 0.0013 | 0.0103 | 0.0009 | weak |
| 0.754 | V7 (N p 63%, As p 15% and Sr d 11%) | C1 (As p 25%, Rb s 25% and N p 10%) | 0.0016, 0.0030, 0.0062 | 0.0003 | 0.0006 | 0.0012 | weak |
| 0.777 | V8 (N p 55%, As p 23% and Sr d 10%) | C1 (As p 25%, Rb s 25% and N p 10%) | 0.0836, 0.1905, 0.2097 | 0.0170 | 0.0389 | 0.0428 | weak |
| 0.842 | V9 (N p 59%, As p 17% and Sr d 14%) | C1 (As p 25%, Rb s 25% and N p 10%) | 0.0448, 0.0042, 0.0132 | 0.0099 | 0.0009 | 0.0029 | weak |
| 0.846 | V10 (N p 54%, As p 23% and Sr d 14%) | C1 (As p 25%, Rb s 25% and N p 10%) | 0.1856, 0.0038, 0.1165 | 0.0412 | 0.0008 | 0.0259 | weak |
| 0.875 | V11 (N p 59%, As p 18% and Sr d 14%) | C1 (As p 25%, Rb s 25% and N p 10%) | 0.2185, 0.0277, 0.0516 | 0.0502 | 0.0064 | 0.0119 | allowed |
| 1.010 | V1 (N p 62%, As p 17% and Sr d 12%) | C2 (As p 33%, Rb s 22% and N p 10%) | 0.0008, 0.0038, 0.0080 | 0.0002 | 0.0010 | 0.0021 | weak |

At (0.2, 0, 0):

| ΔE (eV) | From | To | r² along x, y, z (Å²) | f along x | f along y | f along z | Kind |
| --- | --- | --- | --- | --- | --- | --- | --- |
| 0.730 | V1 (N p 64%, As p 15% and Sr d 12%) | C1 (As p 30% and Rb s 23%) | 0.0005, 0.0523, 0.0353 | 0.0001 | 0.0100 | 0.0068 | weak |
| 0.736 | V2 (N p 65%, As p 14% and Sr d 13%) | C1 (As p 30% and Rb s 23%) | 0.0126, 0.0016, 0.0009 | 0.0024 | 0.0003 | 0.0002 | weak |
| 0.878 | V3 (N p 56% and As p 23%) | C1 (As p 30% and Rb s 23%) | 0.0000, 0.0043, 0.0964 | 0.0000 | 0.0010 | 0.0222 | weak |
| 0.886 | V4 (N p 47% and As p 34%) | C1 (As p 30% and Rb s 23%) | 0.0097, 0.0000, 0.0000 | 0.0022 | 0.0000 | 0.0000 | weak |
| 0.910 | V5 (N p 47% and As p 32%) | C1 (As p 30% and Rb s 23%) | 0.0000, 0.0213, 0.0004 | 0.0000 | 0.0051 | 0.0001 | weak |
| 0.926 | V6 (N p 63%, As p 13% and Sr d 11%) | C1 (As p 30% and Rb s 23%) | 0.0042, 0.0000, 0.0000 | 0.0010 | 0.0000 | 0.0000 | weak |
| 0.972 | V7 (N p 51% and As p 27%) | C1 (As p 30% and Rb s 23%) | 0.0000, 0.2139, 0.2265 | 0.0000 | 0.0546 | 0.0578 | allowed |
| 0.991 | V8 (N p 60% and As p 19%) | C1 (As p 30% and Rb s 23%) | 0.0175, 0.0005, 0.0023 | 0.0045 | 0.0001 | 0.0006 | weak |
| 1.013 | V9 (N p 63%, Sr d 19% and As p 12%) | C1 (As p 30% and Rb s 23%) | 0.0003, 0.0458, 0.9453 | 0.0001 | 0.0122 | 0.2514 | allowed |
| 1.032 | V10 (N p 57%, As p 21% and Sr d 12%) | C1 (As p 30% and Rb s 23%) | 0.0909, 0.0004, 0.0235 | 0.0246 | 0.0001 | 0.0064 | weak |
| 1.034 | V11 (N p 62%, As p 16% and Sr d 13%) | C1 (As p 30% and Rb s 23%) | 0.0396, 0.0021, 0.0270 | 0.0107 | 0.0006 | 0.0073 | weak |
| 1.058 | V1 (N p 64%, As p 15% and Sr d 12%) | C2 (As p 35% and Rb s 22%) | 0.0000, 0.0182, 0.0105 | 0.0000 | 0.0050 | 0.0029 | weak |

At Γ:

| ΔE (eV) | From | To | r² along x, y, z (Å²) | f along x | f along y | f along z | Kind |
| --- | --- | --- | --- | --- | --- | --- | --- |
| 0.230 | V1 (N p 49%, As p 34% and Sr p 10%) | C1 (Rb s 33%, Sr s 15%, N p 14% and As s 12%) | 0.0003, 0.0000, 0.0000 | 0.0000 | 0.0000 | 0.0000 | forbidden |
| 0.261 | V2 (N p 68% and As p 13%) | C1 (Rb s 33%, Sr s 15%, N p 14% and As s 12%) | 0.2821, 0.0000, 0.0000 | 0.0193 | 0.0000 | 0.0000 | weak |
| 0.267 | V3 (N p 64% and As p 17%) | C1 (Rb s 33%, Sr s 15%, N p 14% and As s 12%) | 0.0136, 0.0001, 0.0001 | 0.0009 | 0.0000 | 0.0000 | forbidden |
| 0.296 | V4 (N p 62% and As p 20%) | C1 (Rb s 33%, Sr s 15%, N p 14% and As s 12%) | 0.0021, 0.0000, 0.0000 | 0.0002 | 0.0000 | 0.0000 | forbidden |
| 0.347 | V5 (N p 53%, As p 27% and Sr d 10%) | C1 (Rb s 33%, Sr s 15%, N p 14% and As s 12%) | 0.0000, 0.0000, 0.0000 | 0.0000 | 0.0000 | 0.0000 | forbidden |
| 0.366 | V6 (N p 60%, As p 16% and Sr d 13%) | C1 (Rb s 33%, Sr s 15%, N p 14% and As s 12%) | 0.0000, 1.2710, 0.3161 | 0.0000 | 0.1220 | 0.0303 | allowed |
| 0.381 | V7 (N p 60%, As p 19% and Sr d 12%) | C1 (Rb s 33%, Sr s 15%, N p 14% and As s 12%) | 0.0074, 0.0000, 0.0000 | 0.0007 | 0.0000 | 0.0000 | forbidden |
| 0.412 | V8 (N p 65% and Sr d 14%) | C1 (Rb s 33%, Sr s 15%, N p 14% and As s 12%) | 0.0000, 0.0001, 0.0003 | 0.0000 | 0.0000 | 0.0000 | forbidden |
| 0.415 | V9 (As p 50% and N p 32%) | C1 (Rb s 33%, Sr s 15%, N p 14% and As s 12%) | 0.0007, 0.0000, 0.0000 | 0.0001 | 0.0000 | 0.0000 | forbidden |
| 0.453 | V10 (N p 68% and Sr d 12%) | C1 (Rb s 33%, Sr s 15%, N p 14% and As s 12%) | 0.0000, 0.3189, 0.0215 | 0.0000 | 0.0379 | 0.0026 | weak |
| 0.478 | V11 (N p 44% and As p 37%) | C1 (Rb s 33%, Sr s 15%, N p 14% and As s 12%) | 2.8747, 0.0000, 0.0000 | 0.3608 | 0.0000 | 0.0000 | allowed |
| 0.841 | V1 (N p 49%, As p 34% and Sr p 10%) | C2 (As p 28%, Rb s 23% and N p 17%) | 0.0000, 0.0000, 0.0000 | 0.0000 | 0.0000 | 0.0000 | forbidden |

The lowest transition, at Γ, goes from N p 49%, As p 34% and Sr p 10% to Rb s 33%, Sr s 15%, N p 14% and As s 12%. It is forbidden. The lowest allowed one at the points listed lies 0.136 eV higher, at Γ.

#### The spectrum

These are rows of VASP's imaginary part, every 0.1 eV and then every 0.5, on the 5×2×1 mesh, from just under the gap, before any shift.

```
  frequency dependent IMAGINARY DIELECTRIC FUNCTION (independent particle, no local field effects) density-density
     E(ev)      X         Y         Z
    0.000000   -0.000000    0.000000   -0.000000
    0.100000    0.000453    0.000041    0.000022
    0.200000    0.000112    0.000015    0.000006
    0.300000    0.000019    0.000007    0.000005
    0.400000    0.000294    0.000171    0.000099
    0.500000    0.010328    0.006901    0.003886
    0.600000    0.065423    0.073839    0.043970
    0.700000    0.216700    0.355497    0.295543
    0.800000    0.854719    0.864822    1.024678
    0.900000    1.255166    1.454246    1.857609
    1.000000    0.641231    1.132962    1.909582
    1.100000    0.957049    1.030392    3.974449
    1.200000    2.219322    2.409857    6.957305
    1.300000    2.960776    2.915976    4.751915
    1.400000    2.627469    3.254274    3.697931
    1.500000    2.098780    5.118054    4.086258
    1.600000    1.189416    4.346270    3.429740
    1.700000    1.316290    4.605021    4.010697
    1.800000    1.401810    5.177410    4.486096
    1.900000    2.045180    5.707450    3.851091
    2.000000    2.953737    9.579456    4.120728
    2.100000    2.886428    8.342456    3.922956
    2.200000    2.849360    6.343944    3.371646
    2.300000    2.994346    7.082800    3.973715
    2.400000    3.212341    5.995948    4.167182
    2.500000    3.449032    5.991095    4.815676
    2.600000    3.614957    6.002401    5.180751
    2.700000    4.140694    6.485425    5.926422
    2.800000    4.832040    5.898306    6.702205
    2.900000    5.044565    5.265512    6.148286
    3.000000    4.855453    5.230449    6.387894
    3.100000    4.964366    5.238712    6.625280
    3.200000    4.870410    5.139697    6.491797
    3.300000    4.348393    4.425155    6.638715
    3.400000    5.000934    4.420410    7.145604
    3.500000    5.346841    4.891595    6.827431
    3.600000    4.912602    4.709092    6.173854
    3.700000    4.752343    4.287909    5.543279
    3.800000    4.663485    3.808883    4.283881
    3.900000    4.222138    3.638134    4.228493
    4.000000    4.411596    3.654360    4.076066
    4.100000    4.827954    3.478321    3.800559
    4.200000    5.435106    3.137831    3.997883
    4.300000    5.675640    2.899019    4.070286
    4.400000    5.055765    3.293975    3.700174
    4.500000    4.759117    3.490594    3.588081
    4.600000    5.346091    3.624231    3.616933
    4.700000    5.567387    3.725129    3.673592
    4.800000    5.363767    3.478464    3.598757
    4.900000    5.124684    3.528681    3.554460
    5.000000    4.601998    3.615258    3.658436
    5.100000    4.627988    3.761133    3.926930
    5.200000    4.463107    3.788048    3.782021
    5.300000    3.743225    3.821769    3.805333
    5.400000    3.398834    3.645553    3.821714
    5.500000    3.222109    3.479495    3.880507
    5.600000    3.079308    3.537954    3.807124
    5.700000    3.006350    3.131883    3.522146
    5.800000    2.793671    2.761603    3.436846
    5.900000    2.805991    2.611868    3.354764
    6.000000    2.592906    2.568356    3.107492
    6.100000    2.277308    2.599649    2.615502
    6.200000    2.241569    2.384233    2.340993
    6.300000    2.121087    2.155290    2.189506
    6.400000    1.964192    2.005443    2.001653
    6.500000    1.950795    1.924178    1.998620
    6.600000    2.111216    1.943688    2.000778
    6.700000    2.177088    2.033325    1.838763
    6.800000    1.965803    1.930917    1.761421
    6.900000    1.845192    1.892681    1.703572
    7.000000    1.745744    1.995360    1.846995
    7.100000    1.873144    2.001178    1.945979
    7.200000    1.985678    1.900810    1.863874
    7.300000    1.958694    1.813112    1.921272
    7.400000    1.902284    1.714886    1.792896
    7.500000    1.886297    1.788313    1.642837
    7.600000    2.028230    1.741641    1.611603
    7.700000    2.205416    1.674581    1.528298
    7.800000    2.144655    1.858360    1.572780
    7.900000    2.358477    2.040565    1.703132
    8.000000    2.579346    2.135058    1.823213
    8.100000    2.629413    2.232663    1.886929
    8.200000    2.313696    2.239467    1.826233
    8.300000    2.271963    2.010398    1.539413
    8.400000    2.338872    1.838715    1.414989
    8.500000    2.113251    1.733344    1.346921
    8.600000    2.025884    1.633338    1.375565
    8.700000    2.050645    1.545734    1.400130
    8.800000    1.742815    1.433790    1.266838
    8.900000    1.476641    1.329806    1.160033
    9.000000    1.407713    1.305545    1.147160
    9.100000    1.343988    1.256919    1.292891
    9.200000    1.203922    1.331593    1.290080
    9.300000    1.103143    1.418974    1.122043
    9.400000    0.979192    1.376980    1.071756
    9.500000    0.917295    1.314741    1.065441
    9.600000    0.896427    1.396211    1.087702
    9.700000    0.887825    1.356030    0.987999
    9.800000    0.892301    1.171511    0.847860
    9.900000    0.877675    1.007985    0.783414
   10.000000    0.839658    1.023575    0.811154
   10.100000    0.771287    1.067253    0.768846
   10.200000    0.714003    1.058378    0.771484
   10.500000    0.677907    0.885753    0.662301
   11.000000    0.727838    0.717197    0.692979
   11.500000    0.661868    0.636159    0.586831
   12.000000    0.544965    0.582943    0.561564
   12.500000    0.532527    0.493278    0.498128
   13.000000    0.419391    0.456421    0.497723
   13.500000    0.492054    0.453167    0.436741
   14.000000    0.530452    0.560572    0.558945
   14.500000    0.724570    0.647064    0.601529
   15.000000    0.644880    0.856016    0.904475
   15.500000    0.546223    0.836197    0.907922
   16.000000    0.916063    1.049283    1.147427
   16.500000    0.958728    1.239213    1.211057
   17.000000    0.927102    1.110794    1.050568
   17.500000    0.869230    0.979820    1.053774
   18.000000    1.080079    1.033168    0.943438
   18.500000    1.136461    1.057892    0.905520
   19.000000    1.383083    1.261514    1.130229
   19.500000    1.486154    1.204377    1.196812
   20.000000    1.317416    1.158649    1.294767
   20.500000    1.407303    1.139616    1.333103
```

Every transition under 30 eV was moved up by the 0.354 eV that brings the gap to HSE06's, with its dipole kept, and ε₁ was found again. That takes the mean static permittivity from 7.04 to 6.34, with principal values from 5.59 to 6.94.

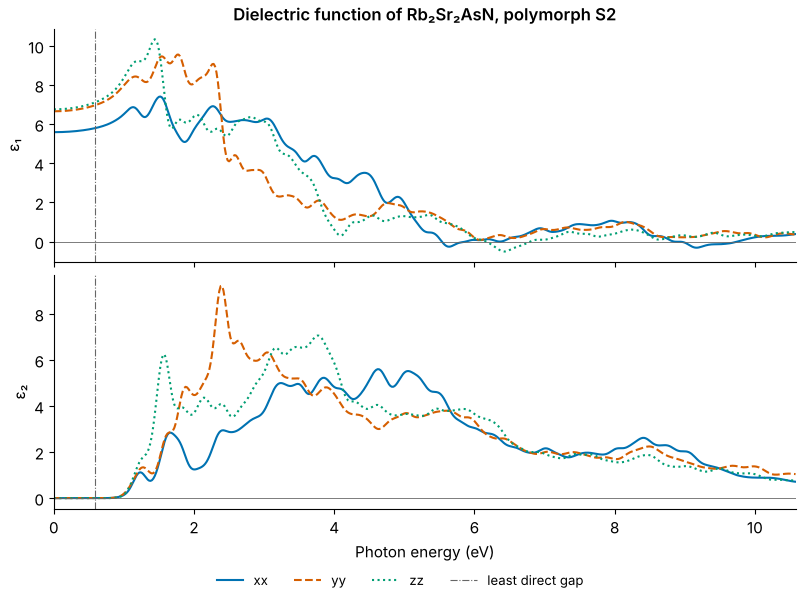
The real (top) and imaginary (bottom) diagonal parts of the dielectric tensor from independent transitions in r²SCAN+rVV10, moved up by 0.35 eV to HSE06's gap, smoothed by 0.05 eV.

The table gives the tensor that results, in the axes above, each value as a mean over 0.02 eV. The complex index is n + ik = √ε, the absorption coefficient is α = 4πk/λ, and the reflectance face on is |(√ε − 1)/(√ε + 1)|². In the table n, k and α are those of the mean of the tensor's diagonal, and R is the mean over its three principal polarisations.

| Energy (eV) | ε₁ xx | ε₁ yy | ε₁ zz | ε₁ yz | ε₂ xx | ε₂ yy | ε₂ zz | ε₂ yz | n | k | α (1/µm) | R (%) |
| --- | --- | --- | --- | --- | --- | --- | --- | --- | --- | --- | --- | --- |
| 0.0 | 5.59 | 6.66 | 6.76 | -0.23 | 0.00 | 0.00 | 0.00 | 0.00 | 2.517 | 0.000 | 0.00 | 18.6 |
| 0.1 | 5.60 | 6.67 | 6.77 | -0.23 | 0.00 | 0.00 | 0.00 | 0.00 | 2.519 | 0.000 | 0.00 | 18.6 |
| 0.2 | 5.61 | 6.69 | 6.79 | -0.23 | 0.00 | 0.00 | 0.00 | 0.00 | 2.523 | 0.000 | 0.00 | 18.6 |
| 0.3 | 5.64 | 6.73 | 6.84 | -0.24 | 0.00 | 0.00 | 0.00 | 0.00 | 2.530 | 0.000 | 0.00 | 18.7 |
| 0.4 | 5.68 | 6.79 | 6.91 | -0.25 | 0.00 | 0.00 | 0.00 | 0.00 | 2.541 | 0.000 | 0.00 | 18.9 |
| 0.5 | 5.73 | 6.87 | 7.00 | -0.26 | 0.00 | 0.00 | 0.00 | 0.00 | 2.556 | 0.000 | 0.00 | 19.1 |
| 0.6 | 5.80 | 6.98 | 7.13 | -0.28 | 0.00 | 0.00 | 0.00 | 0.00 | 2.576 | 0.000 | 0.00 | 19.4 |
| 0.7 | 5.90 | 7.12 | 7.29 | -0.31 | 0.00 | 0.00 | 0.00 | 0.00 | 2.602 | 0.000 | 0.00 | 19.7 |
| 0.8 | 6.03 | 7.31 | 7.52 | -0.36 | 0.00 | 0.00 | 0.00 | 0.00 | 2.637 | 0.000 | 0.00 | 20.2 |
| 0.9 | 6.23 | 7.59 | 7.84 | -0.44 | 0.03 | 0.02 | 0.01 | -0.01 | 2.687 | 0.004 | 0.04 | 20.8 |
| 1.0 | 6.50 | 7.99 | 8.35 | -0.62 | 0.11 | 0.16 | 0.11 | -0.05 | 2.759 | 0.023 | 0.23 | 21.8 |
| 1.1 | 6.91 | 8.38 | 9.02 | -0.83 | 0.44 | 0.56 | 0.57 | -0.38 | 2.848 | 0.092 | 1.02 | 23.0 |
| 1.2 | 6.77 | 8.48 | 9.30 | -0.61 | 1.20 | 1.20 | 1.50 | -0.92 | 2.870 | 0.227 | 2.76 | 23.5 |
| 1.3 | 6.19 | 8.06 | 9.14 | 0.01 | 0.96 | 1.40 | 1.82 | -0.83 | 2.804 | 0.249 | 3.28 | 22.7 |
| 1.4 | 6.83 | 8.39 | 10.27 | -0.29 | 0.64 | 0.94 | 2.41 | -0.63 | 2.924 | 0.227 | 3.23 | 24.1 |
| 1.5 | 7.54 | 9.53 | 10.35 | 0.15 | 1.42 | 1.49 | 5.48 | -1.47 | 3.057 | 0.458 | 6.96 | 26.8 |
| 1.6 | 7.07 | 9.29 | 6.43 | 1.23 | 2.83 | 2.98 | 6.63 | -0.66 | 2.851 | 0.727 | 11.79 | 26.6 |
| 1.7 | 5.85 | 9.07 | 5.64 | 0.83 | 2.79 | 2.64 | 3.82 | -0.03 | 2.680 | 0.576 | 9.92 | 22.9 |
| 1.8 | 5.26 | 9.86 | 6.41 | 0.54 | 2.54 | 4.30 | 4.03 | 0.43 | 2.759 | 0.657 | 11.98 | 23.8 |
| 1.9 | 5.00 | 8.06 | 5.93 | -0.02 | 1.52 | 4.96 | 3.73 | -0.22 | 2.600 | 0.655 | 12.61 | 22.0 |
| 2.0 | 5.79 | 8.04 | 6.49 | 1.01 | 1.19 | 4.34 | 3.55 | -0.05 | 2.663 | 0.569 | 11.53 | 22.4 |
| 2.1 | 6.21 | 8.46 | 6.42 | 0.38 | 1.32 | 4.81 | 4.38 | 0.92 | 2.728 | 0.642 | 13.67 | 23.7 |
| 2.2 | 6.79 | 8.48 | 5.50 | -0.22 | 1.61 | 5.20 | 4.29 | 0.37 | 2.718 | 0.680 | 15.17 | 24.1 |
| 2.3 | 7.01 | 9.67 | 5.81 | 0.15 | 2.53 | 7.24 | 3.73 | 0.40 | 2.849 | 0.789 | 18.40 | 25.7 |
| 2.4 | 6.31 | 5.76 | 5.59 | -0.38 | 3.04 | 10.14 | 4.30 | 0.58 | 2.661 | 1.094 | 26.62 | 27.1 |
| 2.5 | 6.10 | 3.70 | 5.32 | -0.48 | 2.84 | 6.73 | 3.51 | 0.17 | 2.419 | 0.901 | 22.84 | 23.6 |
| 2.6 | 6.16 | 4.73 | 6.15 | -0.52 | 2.88 | 6.89 | 3.61 | 0.03 | 2.539 | 0.878 | 23.13 | 24.2 |
| 2.7 | 6.23 | 3.50 | 6.20 | -0.43 | 3.11 | 6.58 | 4.09 | -0.24 | 2.483 | 0.925 | 25.32 | 24.6 |
| 2.8 | 6.17 | 3.71 | 6.43 | -0.26 | 3.38 | 6.01 | 4.46 | -0.33 | 2.507 | 0.921 | 26.13 | 24.5 |
| 2.9 | 6.07 | 3.64 | 6.21 | -0.02 | 3.52 | 5.89 | 5.09 | -0.41 | 2.498 | 0.967 | 28.43 | 24.8 |
| 3.0 | 6.28 | 3.60 | 6.16 | 0.20 | 3.71 | 6.32 | 5.37 | -0.23 | 2.525 | 1.016 | 30.91 | 25.7 |
| 3.1 | 6.26 | 2.60 | 5.90 | 0.22 | 4.49 | 6.27 | 6.37 | 0.09 | 2.495 | 1.144 | 35.95 | 27.1 |
| 3.2 | 5.56 | 2.24 | 4.62 | 0.03 | 5.05 | 5.57 | 6.57 | 0.25 | 2.367 | 1.210 | 39.25 | 26.7 |
| 3.3 | 4.92 | 2.39 | 4.50 | -0.33 | 4.94 | 5.21 | 6.10 | 0.44 | 2.306 | 1.175 | 39.28 | 25.4 |
| 3.4 | 4.75 | 2.32 | 4.22 | -0.90 | 4.82 | 5.18 | 6.56 | -0.05 | 2.285 | 1.208 | 41.63 | 25.9 |
| 3.5 | 4.36 | 2.15 | 3.63 | -0.55 | 5.08 | 5.26 | 6.56 | -0.76 | 2.230 | 1.263 | 44.80 | 26.1 |
| 3.6 | 3.98 | 1.62 | 3.39 | -0.15 | 4.47 | 4.84 | 6.50 | -0.83 | 2.128 | 1.238 | 45.18 | 25.0 |
| 3.7 | 4.50 | 1.95 | 3.08 | 0.41 | 4.63 | 4.34 | 6.93 | -0.96 | 2.162 | 1.225 | 45.96 | 24.9 |
| 3.8 | 4.15 | 2.18 | 1.96 | 0.94 | 5.22 | 4.66 | 7.13 | -0.40 | 2.129 | 1.331 | 51.28 | 26.7 |
| 3.9 | 3.41 | 1.68 | 1.10 | 0.93 | 5.22 | 4.88 | 6.49 | 0.33 | 1.996 | 1.385 | 54.75 | 27.3 |
| 4.0 | 3.22 | 1.23 | 0.62 | 0.22 | 4.74 | 4.55 | 5.92 | 0.85 | 1.876 | 1.352 | 54.81 | 26.2 |
| 4.1 | 3.15 | 1.06 | 0.13 | -0.36 | 4.81 | 4.04 | 4.94 | 0.45 | 1.770 | 1.299 | 53.98 | 25.4 |
| 4.2 | 2.90 | 1.26 | 0.82 | -0.38 | 4.41 | 3.67 | 4.10 | 0.15 | 1.739 | 1.168 | 49.71 | 22.3 |
| 4.3 | 3.32 | 1.42 | 1.02 | -0.41 | 4.25 | 3.63 | 4.26 | -0.10 | 1.789 | 1.132 | 49.33 | 21.8 |
| 4.4 | 3.52 | 1.34 | 1.01 | -0.14 | 4.60 | 3.59 | 3.93 | -0.28 | 1.795 | 1.125 | 50.19 | 21.7 |
| 4.5 | 3.50 | 1.26 | 1.34 | -0.03 | 5.11 | 3.37 | 3.84 | -0.08 | 1.819 | 1.129 | 51.51 | 21.5 |
| 4.6 | 2.91 | 1.46 | 1.30 | -0.18 | 5.67 | 2.96 | 4.11 | -0.06 | 1.808 | 1.174 | 54.75 | 21.8 |
| 4.7 | 2.01 | 1.95 | 0.98 | -0.23 | 5.46 | 3.07 | 3.88 | -0.16 | 1.746 | 1.185 | 56.46 | 21.8 |
| 4.8 | 1.98 | 1.97 | 1.14 | -0.24 | 4.75 | 3.42 | 3.62 | -0.32 | 1.728 | 1.136 | 55.29 | 20.8 |
| 4.9 | 2.39 | 1.87 | 1.26 | -0.05 | 4.96 | 3.49 | 3.57 | -0.50 | 1.768 | 1.133 | 56.29 | 20.8 |
| 5.0 | 2.02 | 1.78 | 1.32 | 0.23 | 5.53 | 3.73 | 3.67 | -0.47 | 1.781 | 1.210 | 61.32 | 22.3 |
| 5.1 | 1.32 | 1.44 | 1.23 | 0.42 | 5.48 | 3.60 | 3.63 | -0.17 | 1.698 | 1.248 | 64.49 | 23.0 |
| 5.2 | 0.87 | 1.56 | 1.24 | 0.20 | 5.32 | 3.49 | 3.59 | 0.09 | 1.663 | 1.243 | 65.49 | 22.7 |
| 5.3 | 0.42 | 1.53 | 1.33 | -0.01 | 4.85 | 3.59 | 3.54 | 0.00 | 1.618 | 1.235 | 66.33 | 22.7 |
| 5.4 | 0.50 | 1.45 | 1.38 | -0.01 | 4.58 | 3.71 | 3.86 | -0.13 | 1.629 | 1.243 | 68.01 | 23.0 |
| 5.5 | 0.18 | 1.25 | 0.99 | 0.02 | 4.63 | 3.76 | 3.87 | -0.17 | 1.577 | 1.296 | 72.25 | 24.2 |
| 5.6 | -0.31 | 1.05 | 0.95 | 0.08 | 4.14 | 3.81 | 3.77 | -0.27 | 1.502 | 1.300 | 73.79 | 24.7 |
| 5.7 | -0.20 | 0.77 | 0.85 | 0.30 | 3.51 | 3.76 | 3.80 | -0.24 | 1.449 | 1.275 | 73.65 | 24.4 |
| 5.8 | -0.03 | 0.58 | 0.71 | 0.29 | 3.35 | 3.51 | 3.86 | 0.05 | 1.418 | 1.261 | 74.12 | 24.0 |
| 5.9 | 0.01 | 0.55 | 0.42 | 0.01 | 3.12 | 3.54 | 3.88 | -0.03 | 1.387 | 1.266 | 75.69 | 24.1 |
| 6.0 | 0.11 | 0.15 | 0.14 | 0.20 | 3.07 | 3.38 | 3.64 | -0.27 | 1.323 | 1.271 | 77.31 | 24.5 |
| 6.1 | 0.05 | 0.06 | 0.10 | 0.43 | 2.89 | 2.94 | 3.48 | -0.08 | 1.259 | 1.232 | 76.18 | 24.0 |
| 6.2 | 0.16 | 0.19 | -0.05 | 0.37 | 2.81 | 2.70 | 3.41 | 0.17 | 1.240 | 1.200 | 75.38 | 23.2 |
| 6.3 | 0.02 | 0.30 | -0.30 | 0.24 | 2.74 | 2.56 | 3.26 | 0.21 | 1.197 | 1.193 | 76.21 | 23.3 |
| 6.4 | -0.02 | 0.35 | -0.54 | 0.17 | 2.43 | 2.62 | 2.91 | 0.29 | 1.137 | 1.168 | 75.76 | 23.4 |
| 6.5 | 0.19 | 0.18 | -0.45 | -0.06 | 2.24 | 2.49 | 2.43 | 0.28 | 1.086 | 1.099 | 72.42 | 21.9 |
| 6.6 | 0.23 | 0.17 | -0.27 | -0.05 | 2.21 | 2.28 | 2.28 | 0.04 | 1.073 | 1.051 | 70.28 | 20.7 |
| 6.7 | 0.31 | 0.27 | -0.17 | 0.06 | 2.03 | 2.07 | 2.09 | 0.07 | 1.050 | 0.983 | 66.73 | 18.9 |
| 6.8 | 0.49 | 0.39 | 0.02 | 0.06 | 1.96 | 1.97 | 1.98 | 0.12 | 1.070 | 0.920 | 63.43 | 16.8 |
| 6.9 | 0.69 | 0.56 | 0.11 | 0.02 | 1.99 | 1.89 | 2.02 | 0.15 | 1.111 | 0.885 | 61.87 | 15.3 |
| 7.0 | 0.65 | 0.66 | 0.07 | 0.00 | 2.21 | 2.01 | 1.93 | 0.12 | 1.133 | 0.907 | 64.32 | 16.0 |
| 7.1 | 0.46 | 0.57 | 0.17 | 0.02 | 2.06 | 2.00 | 1.80 | 0.16 | 1.095 | 0.893 | 64.27 | 15.7 |
| 7.2 | 0.52 | 0.62 | 0.28 | -0.06 | 1.92 | 1.90 | 1.74 | 0.22 | 1.092 | 0.848 | 61.85 | 14.3 |
| 7.3 | 0.63 | 0.73 | 0.48 | -0.16 | 1.76 | 1.92 | 1.73 | 0.16 | 1.122 | 0.804 | 59.49 | 12.9 |
| 7.4 | 0.86 | 0.68 | 0.50 | -0.17 | 1.79 | 2.02 | 1.93 | 0.09 | 1.164 | 0.821 | 61.59 | 13.2 |
| 7.5 | 0.90 | 0.59 | 0.37 | -0.18 | 1.93 | 1.95 | 1.90 | 0.06 | 1.151 | 0.838 | 63.66 | 13.9 |
| 7.6 | 0.85 | 0.60 | 0.42 | -0.18 | 1.99 | 1.86 | 1.87 | 0.03 | 1.147 | 0.831 | 64.04 | 13.7 |
| 7.7 | 0.82 | 0.62 | 0.28 | -0.19 | 1.95 | 1.76 | 1.92 | -0.04 | 1.127 | 0.833 | 64.97 | 13.9 |
| 7.8 | 0.88 | 0.75 | 0.24 | -0.11 | 1.89 | 1.75 | 1.69 | -0.09 | 1.119 | 0.794 | 62.78 | 13.1 |
| 7.9 | 1.04 | 0.73 | 0.35 | -0.07 | 1.90 | 1.78 | 1.64 | -0.02 | 1.143 | 0.776 | 62.17 | 12.4 |
| 8.0 | 1.06 | 0.78 | 0.38 | -0.13 | 2.17 | 1.68 | 1.56 | 0.02 | 1.160 | 0.777 | 63.00 | 12.4 |
| 8.1 | 0.92 | 0.99 | 0.52 | -0.20 | 2.15 | 1.73 | 1.55 | -0.03 | 1.181 | 0.765 | 62.77 | 11.9 |
| 8.2 | 1.02 | 1.00 | 0.61 | -0.20 | 2.24 | 1.99 | 1.62 | -0.10 | 1.227 | 0.794 | 65.99 | 12.4 |
| 8.3 | 0.94 | 0.89 | 0.61 | -0.17 | 2.45 | 2.07 | 1.77 | -0.19 | 1.237 | 0.847 | 71.29 | 13.7 |
| 8.4 | 0.66 | 0.78 | 0.48 | -0.05 | 2.67 | 2.19 | 1.86 | -0.19 | 1.219 | 0.918 | 78.20 | 15.5 |
| 8.5 | 0.27 | 0.56 | 0.30 | -0.07 | 2.48 | 2.27 | 1.89 | -0.15 | 1.146 | 0.967 | 83.34 | 17.3 |
| 8.6 | 0.29 | 0.28 | 0.07 | -0.02 | 2.27 | 2.13 | 1.70 | -0.17 | 1.062 | 0.957 | 83.42 | 17.9 |
| 8.7 | 0.26 | 0.22 | 0.13 | -0.05 | 2.31 | 1.91 | 1.45 | -0.10 | 1.025 | 0.922 | 81.29 | 17.3 |
| 8.8 | 0.03 | 0.24 | 0.23 | -0.12 | 2.26 | 1.77 | 1.38 | -0.21 | 0.994 | 0.908 | 81.00 | 17.2 |
| 8.9 | -0.02 | 0.22 | 0.31 | 0.03 | 2.03 | 1.70 | 1.35 | -0.29 | 0.968 | 0.874 | 78.85 | 16.3 |
| 9.0 | -0.02 | 0.21 | 0.33 | 0.11 | 2.05 | 1.58 | 1.40 | -0.17 | 0.964 | 0.870 | 79.37 | 16.3 |
| 9.1 | -0.28 | 0.23 | 0.23 | 0.06 | 1.95 | 1.50 | 1.36 | -0.12 | 0.912 | 0.879 | 81.10 | 17.4 |
| 9.2 | -0.33 | 0.26 | 0.24 | 0.03 | 1.59 | 1.38 | 1.21 | -0.14 | 0.852 | 0.818 | 76.29 | 16.9 |
| 9.3 | -0.19 | 0.35 | 0.35 | 0.04 | 1.44 | 1.32 | 1.13 | -0.17 | 0.860 | 0.753 | 71.01 | 14.8 |
| 9.4 | -0.14 | 0.41 | 0.48 | 0.10 | 1.38 | 1.27 | 1.20 | -0.19 | 0.883 | 0.728 | 69.40 | 13.8 |
| 9.5 | -0.15 | 0.52 | 0.38 | 0.14 | 1.28 | 1.28 | 1.33 | -0.14 | 0.886 | 0.732 | 70.48 | 14.1 |
| 9.6 | -0.11 | 0.54 | 0.24 | 0.11 | 1.17 | 1.38 | 1.20 | -0.12 | 0.864 | 0.722 | 70.24 | 14.3 |
| 9.7 | -0.06 | 0.46 | 0.31 | 0.14 | 1.03 | 1.42 | 1.09 | -0.15 | 0.849 | 0.696 | 68.42 | 13.7 |
| 9.8 | 0.05 | 0.40 | 0.34 | 0.19 | 0.95 | 1.34 | 1.07 | -0.12 | 0.841 | 0.665 | 66.08 | 12.8 |
| 9.9 | 0.14 | 0.46 | 0.36 | 0.23 | 0.90 | 1.34 | 1.08 | -0.05 | 0.859 | 0.647 | 64.90 | 12.0 |
| 10.0 | 0.22 | 0.35 | 0.28 | 0.19 | 0.89 | 1.40 | 1.05 | 0.05 | 0.846 | 0.658 | 66.65 | 12.2 |
| 10.1 | 0.27 | 0.21 | 0.26 | 0.10 | 0.89 | 1.29 | 0.93 | 0.05 | 0.810 | 0.639 | 65.40 | 12.1 |
| 10.2 | 0.29 | 0.22 | 0.33 | 0.08 | 0.89 | 1.07 | 0.80 | -0.02 | 0.788 | 0.584 | 60.36 | 10.9 |
| 10.3 | 0.29 | 0.37 | 0.44 | 0.12 | 0.86 | 1.00 | 0.80 | -0.01 | 0.816 | 0.544 | 56.84 | 9.3 |
| 10.4 | 0.30 | 0.43 | 0.44 | 0.10 | 0.81 | 1.05 | 0.79 | 0.01 | 0.824 | 0.537 | 56.58 | 8.9 |
| 10.5 | 0.34 | 0.40 | 0.49 | 0.12 | 0.75 | 1.08 | 0.77 | 0.00 | 0.825 | 0.523 | 55.70 | 8.5 |
| 11.0 | 0.58 | 0.42 | 0.66 | 0.09 | 0.71 | 0.82 | 0.69 | 0.01 | 0.859 | 0.430 | 47.96 | 5.8 |
| 11.5 | 0.65 | 0.61 | 0.69 | 0.07 | 0.62 | 0.66 | 0.63 | 0.06 | 0.884 | 0.362 | 42.14 | 4.0 |
| 12.0 | 0.69 | 0.71 | 0.81 | 0.03 | 0.61 | 0.63 | 0.59 | 0.06 | 0.919 | 0.332 | 40.39 | 3.1 |
| 12.5 | 0.84 | 0.80 | 0.86 | 0.01 | 0.48 | 0.57 | 0.52 | 0.03 | 0.953 | 0.275 | 34.87 | 2.0 |
| 13.0 | 0.90 | 0.93 | 0.97 | -0.02 | 0.48 | 0.49 | 0.50 | 0.09 | 0.998 | 0.245 | 32.23 | 1.5 |
| 13.5 | 1.06 | 1.09 | 1.04 | -0.03 | 0.46 | 0.47 | 0.36 | 0.01 | 1.052 | 0.203 | 27.79 | 1.0 |
| 14.0 | 1.24 | 1.34 | 1.34 | 0.00 | 0.53 | 0.58 | 0.50 | -0.04 | 1.166 | 0.231 | 32.73 | 1.7 |
| 14.5 | 1.25 | 1.34 | 1.35 | -0.01 | 0.62 | 0.64 | 0.51 | 0.00 | 1.174 | 0.252 | 37.03 | 2.0 |
| 15.0 | 1.33 | 1.41 | 1.46 | -0.07 | 0.82 | 0.67 | 0.64 | 0.06 | 1.219 | 0.291 | 44.27 | 2.7 |
| 15.5 | 1.22 | 1.29 | 1.52 | -0.08 | 0.63 | 0.87 | 1.03 | -0.19 | 1.209 | 0.348 | 54.64 | 3.3 |
| 16.0 | 1.51 | 1.32 | 1.37 | 0.21 | 0.66 | 0.91 | 0.91 | -0.10 | 1.229 | 0.336 | 54.46 | 3.5 |
| 16.5 | 1.49 | 1.43 | 1.46 | 0.12 | 0.98 | 1.20 | 1.29 | 0.02 | 1.290 | 0.449 | 75.10 | 5.3 |
| 17.0 | 1.23 | 1.10 | 1.05 | 0.03 | 0.98 | 1.06 | 1.22 | 0.10 | 1.160 | 0.468 | 80.63 | 5.1 |
| 17.5 | 1.18 | 1.04 | 1.04 | 0.01 | 0.85 | 1.03 | 1.08 | 0.05 | 1.129 | 0.438 | 77.68 | 4.5 |
| 18.0 | 1.38 | 1.15 | 1.01 | 0.02 | 0.92 | 1.00 | 0.91 | -0.03 | 1.160 | 0.407 | 74.16 | 4.1 |
| 18.5 | 1.27 | 1.10 | 1.09 | -0.01 | 1.05 | 1.03 | 0.94 | 0.01 | 1.159 | 0.435 | 81.48 | 4.4 |
| 19.0 | 1.42 | 1.14 | 1.18 | 0.02 | 1.22 | 1.02 | 0.96 | 0.09 | 1.202 | 0.444 | 85.46 | 4.7 |
| 19.5 | 1.11 | 1.01 | 1.12 | -0.12 | 1.25 | 1.32 | 1.03 | 0.14 | 1.160 | 0.517 | 102.11 | 6.0 |
| 20.0 | 0.97 | 0.87 | 1.16 | -0.12 | 1.45 | 1.13 | 1.25 | 0.07 | 1.145 | 0.558 | 113.11 | 6.9 |
| 20.5 | 0.97 | 0.89 | 1.06 | -0.10 | 1.47 | 1.21 | 1.42 | -0.12 | 1.151 | 0.593 | 123.29 | 7.6 |
| 21.0 | 0.78 | 0.80 | 0.87 | 0.02 | 1.37 | 1.14 | 1.30 | -0.01 | 1.077 | 0.589 | 125.30 | 7.6 |

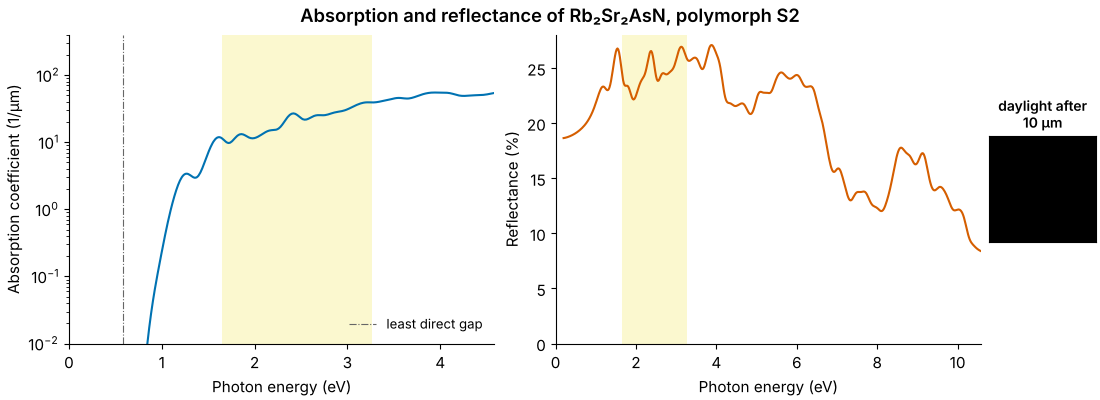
The absorption coefficient of the mean permittivity (left), and the reflectance face on as a mean over polarisations, smoothed by 0.05 eV (middle), moved up by 0.35 eV to HSE06's gap. Yellow marks the visible range. The square is the colour of daylight after 10 µm of the crystal, with no loss to reflection.

Daylight that has passed 10 µm of the crystal has the CIELAB coordinates L* 0, a* 0, b* 0, which is black. With no shift it has L* 0, a* 0, b* 0, which is black. Daylight and the eye are the CIE's standards, D65 and the observer of 1931.

These are the most prominent peaks of the mean ε₂ between bands below 11 eV, after smoothing by 0.1 eV. The shares are those of the transitions within 0.25 eV of each, by the shells on which they start and end.

| Energy (eV) | ε₂ | Largest shares |
| --- | --- | --- |
| 3.18 | 5.60 | N p → Sr d 11% and As p → Sr d 10% |
| 8.44 | 2.18 | N p → Sr d 22%, As p → Sr d 16% and N p → Rb d 13% |

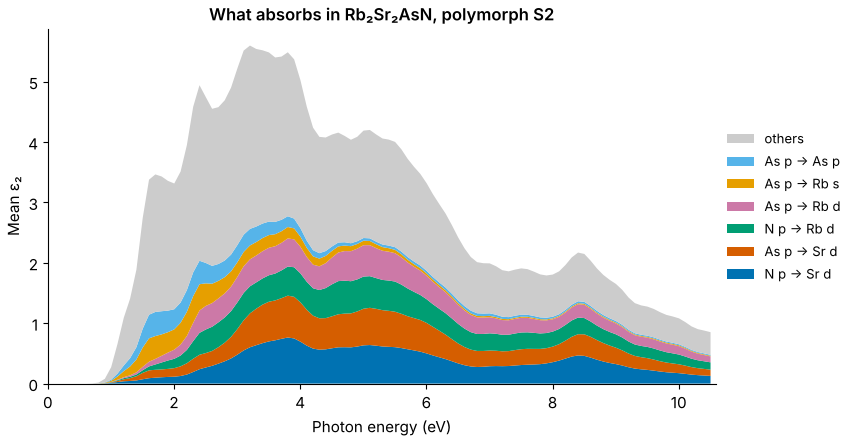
The mean ε₂, moved up by 0.35 eV to HSE06's gap, smoothed by 0.1 eV and split by the shells on which its transitions start and end. The shares are those at the coarser mesh's points, by the states' weights in the atoms' spheres.

#### Energy loss and films

A fast electron loses energy in proportion to −Im(1/ε), which peaks at a plasmon, where ε₁ passes through zero. A peak at which ε₁ stays far from zero comes from transitions between bands, and the main plasmon can lie above the range shown. Local fields, which are left out, move such peaks, and transitions above 30 eV count here only by their static part.

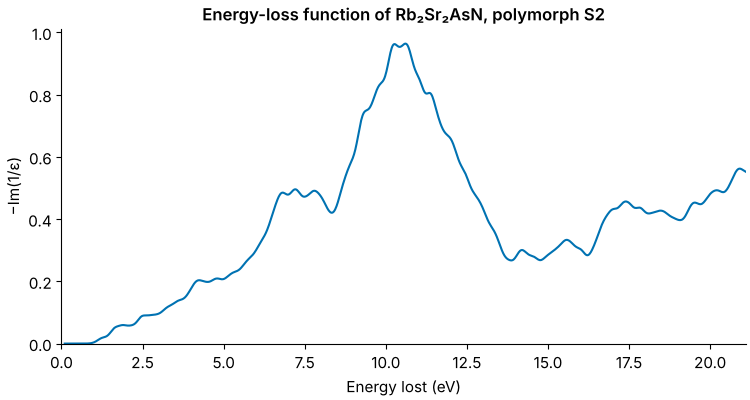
The loss function of the mean permittivity, as fast electrons would see it at small angles, moved up by 0.35 eV to HSE06's gap, smoothed by 0.1 eV.

| Peak (eV) | −Im(1/ε) | ε₁ there | ε₂ there |
| --- | --- | --- | --- |
| 10.60 | 0.96 | 0.41 | 0.82 |

A free-standing film of thickness d passes the share |(1 − r²) e^(iδ) / (1 − r² e^(2iδ))|² of the light, with r = (√ε − 1)/(√ε + 1) and δ = 2π √ε d/λ. The table gives it in %, for the mean permittivity.

| Wavelength (nm) | 50 nm | 200 nm | 1000 nm |
| --- | --- | --- | --- |
| 193 | 2.9 | 0.0 | 0.0 |
| 248 | 4.2 | 0.0 | 0.0 |
| 355 | 7.9 | 0.0 | 0.0 |
| 405 | 11.8 | 0.1 | 0.0 |
| 486 | 19.9 | 0.9 | 0.0 |
| 589 | 24.6 | 4.0 | 0.0 |
| 656 | 27.0 | 4.8 | 0.0 |
| 1064 | 46.2 | 49.9 | 6.8 |
| 1550 | 75.1 | 52.4 | 46.3 |
| 2500 | 89.6 | 48.1 | 97.8 |

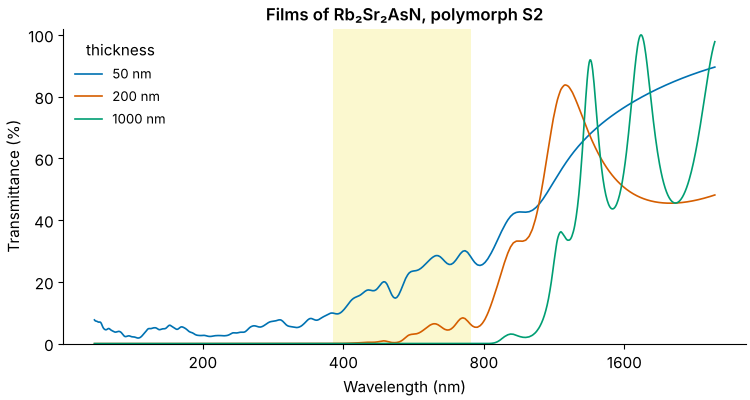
The transmittance of free-standing films of fine grains, with their interference fringes, moved up by 0.35 eV to HSE06's gap. Yellow marks the visible range.

#### Refractive index

Under the gap the principal indices are the roots of the tensor's eigenvalues, and the birefringence is the greatest less the least. The lattice's part, which lowers the index in the infrared, is left out.

| Wavelength (nm) | Least | Middle | Greatest | Mean | Birefringence |
| --- | --- | --- | --- | --- | --- |
| 5000 | 2.371 | 2.554 | 2.646 | 2.524 | 0.274 |

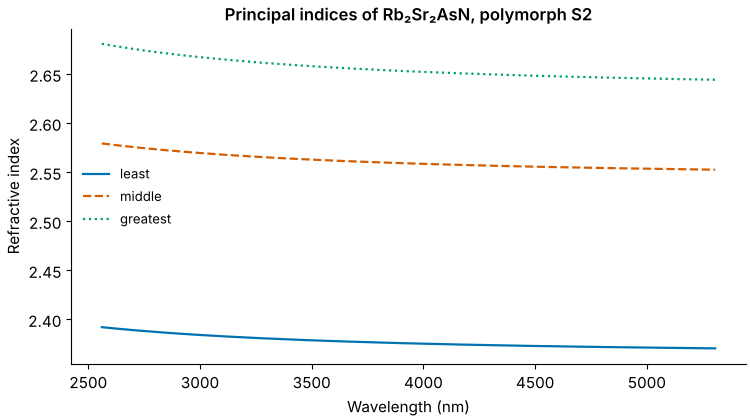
The three principal refractive indices where the crystal doesn't absorb by direct transitions, moved up by 0.35 eV to HSE06's gap. The lattice's part is left out.

#### Excitons

The gap is indirect, so this is the exciton between the two band edges, and not the one that light makes directly. The band structure's run gave the edges' curvatures along x, y and z, as inverse masses in units of the free electron's: 0.520, 0.446, 0.031 for holes and 3.738, 5.018, 4.451 for electrons. Their means are 0.332 and 4.402, so the reduced mass is μ = 1/(0.332 + 4.402) = 0.211. With the electronic permittivity ε = 6.34, the hydrogen model binds an exciton by 13.606 eV × μ/ε² = 72 meV, at a radius of 0.529 Å × ε/μ = 15.9 Å. The model leaves out the masses' anisotropy, and the lattice's own screening, which would lower the binding. kT at 300 K is 25.9 meV.

#### As a solar absorber

A film of thickness d with a mirror behind it absorbs the share 1 − exp(−2αd) of each energy in the standard spectrum AM1.5G (ASTM G173, 1000 W/m²), which gives its short-circuit current J. Its dark current is taken as the emission of a perfect absorber with its gap of 0.5691 eV, without spin–orbit coupling, at 300 K: J₀ = 2πq (kT)³ (x² + 2x + 2) exp(−x)/(h³c²) = 3.99e-05 mA/cm², with q the electron's charge and x the gap over kT. So a weak edge lowers the current, and isn't allowed to raise the open-circuit voltage, V = kT ln(J/J₀ + 1)/q. The efficiency is the greatest power on the diode's curve, J × V × the fill factor, over the sunlight's. All the sunlight above the gap would give 63.8 mA/cm² and 17.8%, which is Shockley and Queisser's limit. Defects, reflection and transport are left out.

| Thickness (nm) | J (mA/cm²) | Share of the light above the gap (%) | V (V) | Fill factor | Efficiency (%) |
| --- | --- | --- | --- | --- | --- |
| 50 | 26.50 | 42 | 0.347 | 0.747 | 6.9 |
| 100 | 34.42 | 54 | 0.353 | 0.750 | 9.1 |
| 200 | 40.23 | 63 | 0.357 | 0.752 | 10.8 |
| 500 | 45.15 | 71 | 0.360 | 0.753 | 12.2 |
| 1000 | 47.35 | 74 | 0.362 | 0.754 | 12.9 |
| 2000 | 49.09 | 77 | 0.362 | 0.754 | 13.4 |
| 5000 | 51.03 | 80 | 0.363 | 0.755 | 14.0 |

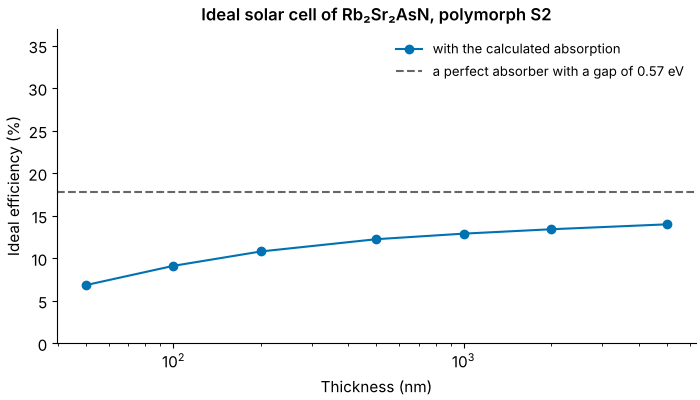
An ideal solar cell's efficiency against the film's thickness, with two passes of the light and a perfect absorber's dark current.

#### Error bars

Each value was found again from the coarser mesh's spectrum, and with the gap raised by its own error bar. Its error bar is the root of the sum of the two changes' squares. That covers the sampling of the Brillouin zone alone, and not along a₃, where both meshes have the same count. The last column has each value with r²SCAN+rVV10's own gap, and so shows how much it hangs on the functional. Neither covers excitons, local fields or the lattice's motion.

|  | Finer mesh | Coarser mesh | Gap raised by its error bar | ± | With no shift |
| --- | --- | --- | --- | --- | --- |
| Mean electronic permittivity after the shift | 6.336 | 6.967 | 6.301 | 0.632 | 7.039 |
| Least principal permittivity | 5.591 | 5.459 | 5.564 | 0.135 | 6.122 |
| Greatest principal permittivity | 6.939 | 8.487 | 6.897 | 1.548 | 7.809 |
| Mean index at 5000 nm | 2.5236 | 2.6428 | 2.5165 | 0.1194 | – |
| Birefringence at 5000 nm without local fields | 0.2744 | 0.5920 | 0.2718 | 0.3176 | – |
| Energy at which absorption first reaches 1 per µm (eV) | 1.098 | 0.968 | 1.117 | 0.132 | 0.777 |
| Absorption 0.5 eV above the least direct gap (1/µm) | 0.83 | 5.36 | 0.85 | 4.52 | 0.55 |
| Absorption 1 eV above the least direct gap (1/µm) | 11.37 | 19.31 | 11.52 | 7.95 | 8.71 |
| Ideal solar efficiency of a 500 nm film (%) | 12.25 | 14.17 | 12.80 | 1.99 | – |
| Ideal solar efficiency of a 2 µm film (%) | 13.42 | 15.46 | 14.03 | 2.13 | – |
| Solar limit of a perfect absorber with the same gap (%) | 17.85 | 17.85 | 18.61 | 0.76 | – |
| Reflectance at 589 nm (%) | 23.78 | 25.54 | 23.52 | 1.78 | 25.39 |

The error bar of HSE06's gaps is the 0.0207 eV between its two meshes, and covers the mesh alone.

#### Limits

The shift rests on HSE06. Another hybrid can give another gap, which the error bars don't cover.

Local fields differ between the axes, so they can change the birefringence by far more than its error bar here. A self-consistent response to a field includes them, and this spectrum doesn't.

Gaussians at a few k-points give the absorption just above the edge as separate bumps, and what they spill under the least direct gap is cut from ε₂ but kept in ε₁. So the onset and any thin film's efficiency are rough.



Further known sources of error: the limited number of empty bands.

## Carrier masses of Rb2Sr2AsN (S2)

The bands are VASP's, in r²SCAN, with a Hubbard U where the polymorph has one.

The values are those of state S2, which stands for the polymorph.

### The bands

The cell, in Å, is the one relaxed in r²SCAN+rVV10, with 48 atoms. Tensors below are in its Cartesian frame, directions in square brackets are the nearest short multiples of its vectors, within 8°, and k-points are fractions of its reciprocal vectors.

```
    5.2069     0.0000    -0.0005
    0.0005    12.7152    -0.0284
    0.0040     2.2669    24.4553
```

The density was found in r²SCAN without spin–orbit coupling, in VASP, with plane waves to 500 eV on a 5×2×2 mesh. rVV10, which serves the forces, is left out. The last run stopped on the change in energy, with the density's residual still at 0.022.

VASP printed these iterations, with the energy, its change and the residuals:

```
       N       E                     dE             d eps       ncg     rms          rms(c)
DAV:   1    -0.799291517701E+03   -0.79929E+03   -0.20337E+01  8175   0.109E+01    0.565E+01
DAV:   2    -0.798412456383E+03    0.87906E+00   -0.38710E+00  9765   0.491E+00    0.289E+01
DAV:   3    -0.798198731683E+03    0.21372E+00   -0.20702E+00  9915   0.333E+00    0.139E+01
DAV:   4    -0.798163345809E+03    0.35386E-01   -0.41049E-01  8850   0.121E+00    0.139E+01
DAV:   5    -0.798159457517E+03    0.38883E-02   -0.67433E-02 11175   0.450E-01    0.116E+01
DAV:   6    -0.798172968868E+03   -0.13511E-01   -0.69595E-02 10530   0.586E-01    0.221E+00
DAV:   7    -0.798146261918E+03    0.26707E-01   -0.15169E-01 10395   0.812E-01    0.365E+00
DAV:   8    -0.798147493715E+03   -0.12318E-02   -0.23696E-02  8055   0.243E-01    0.156E+00
DAV:   9    -0.798147299405E+03    0.19431E-03   -0.38741E-03  8280   0.124E-01    0.654E-01
DAV:  10    -0.798147331085E+03   -0.31681E-04   -0.57687E-04  6360   0.539E-02    0.241E-01
DAV:  11    -0.798147365172E+03   -0.34087E-04   -0.15965E-04  5295   0.484E-02    0.220E-01
DAV:  12    -0.798147370885E+03   -0.57128E-05   -0.79913E-05  4455   0.387E-02
   1 F= -.79814737E+03 E0= -.79814737E+03  d E =-.244263E-10
```

Transport needs the bands' slopes within a few kT of each edge, which a uniform mesh smooths over where a valley is narrow. So the levels were found on an 8×4×2 mesh, and its spacing was then halved, up to three times, wherever a band bends sharply near an edge. That gave 127 distinct k-points, 36 of them on the uniform mesh. 42 valence and 5 conduction bands come within 1.2 eV of the edges, and BoltzTraP2 fitted each by a Fourier series that reaches 187 Å in real space. The density, the levels and the fit took 12208 s on 60 CPUs (Intel Xeon).

These are the levels in eV that VASP returned at those k-points, beginning with the nearest to either edge. V1 is the highest valence level and C1 the lowest conduction level.

| k | V3 | V2 | V1 | C1 | C2 | C3 |
| --- | --- | --- | --- | --- | --- | --- |
| (0, 0, 0) | 2.2376 | 2.2427 | 2.2736 | 2.5484 | 3.1557 | 3.4327 |
| (0.188, 0, 0) | 2.1435 | 2.2822 | 2.2907 | 3.0155 | 3.3673 | 3.6937 |
| (0.188, 0, 0.25) | 2.1402 | 2.2833 | 2.2896 | 3.0441 | 3.2993 | 3.7409 |
| (0.188, 0, −0.25) | 2.1401 | 2.2833 | 2.2896 | 3.0441 | 3.2993 | 3.7409 |
| (0.125, 0, 0) | 2.1936 | 2.2634 | 2.2848 | 2.8019 | 3.2593 | 3.5628 |
| (0.188, 0.125, 0) | 2.1485 | 2.2759 | 2.2841 | 3.0502 | 3.3838 | 3.7156 |
| (0.188, −0.125, 0) | 2.1485 | 2.2759 | 2.2841 | 3.0502 | 3.3837 | 3.7157 |
| (0.188, 0.125, 0.25) | 2.1438 | 2.2766 | 2.2836 | 3.0723 | 3.3328 | 3.7202 |
| (0.188, −0.125, −0.25) | 2.1438 | 2.2766 | 2.2835 | 3.0723 | 3.3327 | 3.7202 |
| (0.125, 0, 0.25) | 2.1916 | 2.2668 | 2.2821 | 2.8448 | 3.1585 | 3.6600 |
| (0.125, 0, −0.25) | 2.1916 | 2.2668 | 2.2821 | 2.8448 | 3.1585 | 3.6600 |
| (0.125, 0.125, 0) | 2.1924 | 2.2576 | 2.2782 | 2.8498 | 3.2787 | 3.6095 |
| (0.125, −0.125, 0) | 2.1924 | 2.2577 | 2.2782 | 2.8498 | 3.2787 | 3.6095 |
| (0.125, 0, 0.5) | 2.1893 | 2.2726 | 2.2771 | 2.9206 | 3.0444 | 3.7381 |
| (0.125, 0.125, 0.25) | 2.1907 | 2.2613 | 2.2755 | 2.8787 | 3.2099 | 3.6698 |
| (0.125, −0.125, −0.25) | 2.1907 | 2.2613 | 2.2755 | 2.8787 | 3.2098 | 3.6698 |
| (0, 0, 0.125) | 2.2364 | 2.2450 | 2.2727 | 2.5659 | 3.1098 | 3.4750 |
| (0, 0.062, 0) | 2.2355 | 2.2449 | 2.2733 | 2.5673 | 3.1605 | 3.4480 |
| (0, 0.062, −0.125) | 2.2370 | 2.2434 | 2.2733 | 2.5917 | 3.1020 | 3.5033 |
| (0, 0.125, 0) | 2.2324 | 2.2481 | 2.2725 | 2.6197 | 3.1756 | 3.4919 |
| (0, 0.125, −0.25) | 2.2355 | 2.2452 | 2.2724 | 2.7018 | 3.0187 | 3.6363 |
| (0, 0.062, −0.25) | 2.2364 | 2.2461 | 2.2717 | 2.6448 | 3.0061 | 3.5883 |
| (0.031, 0, 0) | 2.2386 | 2.2408 | 2.2678 | 2.5685 | 3.1627 | 3.4417 |
| (0, 0.062, 0.125) | 2.2339 | 2.2486 | 2.2716 | 2.5765 | 3.1320 | 3.4725 |
| (0, 0.25, −0.25) | 2.2295 | 2.2489 | 2.2715 | 2.8673 | 3.1057 | 3.5928 |
| (0.25, 0, 0) | 2.1276 | 2.2650 | 2.2707 | 3.2269 | 3.4921 | 3.7558 |
| (0.094, 0, 0) | 2.2252 | 2.2449 | 2.2704 | 2.7051 | 3.2162 | 3.5091 |
| (0, 0, 0.25) | 2.2349 | 2.2496 | 2.2702 | 2.6150 | 3.0155 | 3.5581 |
| (0.094, 0, 0.125) | 2.2238 | 2.2465 | 2.2697 | 2.7182 | 3.1791 | 3.5443 |
| (0.094, 0, −0.125) | 2.2238 | 2.2465 | 2.2697 | 2.7183 | 3.1791 | 3.5443 |
| (0, 0.25, 0) | 2.2284 | 2.2534 | 2.2693 | 2.7906 | 3.2410 | 3.5858 |
| (0.25, 0, 0.5) | 2.1138 | 2.2672 | 2.2690 | 3.2646 | 3.4134 | 3.7590 |
| (0.094, 0.062, 0) | 2.2248 | 2.2437 | 2.2689 | 2.7194 | 3.2211 | 3.5225 |
| (0.094, −0.062, 0) | 2.2248 | 2.2437 | 2.2689 | 2.7194 | 3.2211 | 3.5225 |
| (0, 0.062, −0.375) | 2.2349 | 2.2514 | 2.2685 | 2.7151 | 2.9081 | 3.6649 |
| (0, 0.062, 0.25) | 2.2331 | 2.2534 | 2.2683 | 2.6183 | 3.0447 | 3.5490 |
| (0.094, 0.062, 0.125) | 2.2236 | 2.2452 | 2.2683 | 2.7277 | 3.1966 | 3.5440 |
| (0.094, −0.062, −0.125) | 2.2235 | 2.2452 | 2.2683 | 2.7277 | 3.1965 | 3.5441 |
| (0, 0.25, 0.5) | 2.2321 | 2.2515 | 2.2682 | 2.9004 | 3.0587 | 3.6017 |
| (0.031, 0.062, −0.125) | 2.2381 | 2.2407 | 2.2676 | 2.6099 | 3.1107 | 3.5108 |
| (0.031, −0.062, 0.125) | 2.2382 | 2.2407 | 2.2676 | 2.6099 | 3.1107 | 3.5108 |
| (0.031, 0.062, 0) | 2.2356 | 2.2434 | 2.2675 | 2.5866 | 3.1675 | 3.4567 |
| (0.031, −0.062, 0) | 2.2356 | 2.2434 | 2.2675 | 2.5866 | 3.1675 | 3.4567 |
| (0.031, 0, 0.125) | 2.2371 | 2.2432 | 2.2670 | 2.5853 | 3.1179 | 3.4831 |
| (0.031, 0, −0.125) | 2.2371 | 2.2432 | 2.2670 | 2.5853 | 3.1179 | 3.4831 |
| (0, 0.125, 0.5) | 2.2339 | 2.2543 | 2.2664 | 2.7790 | 2.9129 | 3.7006 |
| (0, 0, 0.375) | 2.2339 | 2.2551 | 2.2663 | 2.6855 | 2.9141 | 3.6396 |
| (0.031, 0.062, −0.25) | 2.2375 | 2.2430 | 2.2663 | 2.6612 | 3.0167 | 3.5946 |
| (0.031, −0.062, 0.25) | 2.2375 | 2.2430 | 2.2662 | 2.6612 | 3.0167 | 3.5946 |
| (0, 0.5, 0.5) | 2.2276 | 2.2531 | 2.2661 | 3.2652 | 3.2751 | 3.4006 |
| (0, 0.125, 0.25) | 2.2317 | 2.2566 | 2.2661 | 2.6552 | 3.0894 | 3.5627 |
| (0.031, 0.062, 0.125) | 2.2340 | 2.2470 | 2.2659 | 2.5957 | 3.1396 | 3.4808 |
| (0.031, −0.062, −0.125) | 2.2340 | 2.2470 | 2.2659 | 2.5958 | 3.1396 | 3.4808 |
| (0.031, 0, 0.25) | 2.2355 | 2.2473 | 2.2648 | 2.6326 | 3.0255 | 3.5650 |
| (0.031, 0, −0.25) | 2.2355 | 2.2473 | 2.2648 | 2.6326 | 3.0255 | 3.5650 |
| (0, 0.375, 0) | 2.2282 | 2.2567 | 2.2647 | 3.0022 | 3.3466 | 3.4205 |
| (0, 0.062, 0.5) | 2.2337 | 2.2573 | 2.2643 | 2.7489 | 2.8667 | 3.6876 |
| (0, 0.062, 0.375) | 2.2330 | 2.2584 | 2.2638 | 2.6845 | 2.9446 | 3.6309 |
| (0.031, 0.062, −0.375) | 2.2356 | 2.2479 | 2.2636 | 2.7293 | 2.9208 | 3.6705 |
| (0.031, −0.062, 0.375) | 2.2356 | 2.2479 | 2.2636 | 2.7293 | 2.9208 | 3.6705 |
| (0, 0.375, 0.25) | 2.2299 | 2.2571 | 2.2630 | 3.0085 | 3.3340 | 3.4436 |
| (0.031, 0.062, 0.25) | 2.2333 | 2.2511 | 2.2629 | 2.6362 | 3.0539 | 3.5562 |
| (0.031, −0.062, −0.25) | 2.2333 | 2.2511 | 2.2629 | 2.6362 | 3.0539 | 3.5562 |
| (0, 0, 0.5) | 2.2335 | 2.2594 | 2.2625 | 2.7395 | 2.8498 | 3.6824 |
| (0, 0.25, 0.25) | 2.2304 | 2.2597 | 2.2625 | 2.8052 | 3.2059 | 3.5935 |
| (0, 0.5, 0) | 2.2291 | 2.2584 | 2.2616 | 3.2138 | 3.2253 | 3.4672 |
| (0.031, 0, 0.375) | 2.2345 | 2.2520 | 2.2614 | 2.7009 | 2.9263 | 3.6456 |
| (0.031, 0, −0.375) | 2.2345 | 2.2520 | 2.2614 | 2.7009 | 2.9263 | 3.6456 |
| (0.031, 0.062, 0.5) | 2.2342 | 2.2532 | 2.2600 | 2.7622 | 2.8804 | 3.6933 |
| (0.031, −0.062, 0.5) | 2.2342 | 2.2533 | 2.2600 | 2.7622 | 2.8804 | 3.6933 |
| (0.125, 0.25, 0) | 2.1891 | 2.2423 | 2.2599 | 2.9752 | 3.3367 | 3.6238 |
| (0.125, −0.25, 0) | 2.1891 | 2.2424 | 2.2599 | 2.9752 | 3.3366 | 3.6238 |
| (0.031, 0.062, 0.375) | 2.2333 | 2.2553 | 2.2588 | 2.7003 | 2.9558 | 3.6372 |
| (0.031, −0.062, −0.375) | 2.2334 | 2.2553 | 2.2588 | 2.7003 | 2.9558 | 3.6372 |
| (0.031, 0, 0.5) | 2.2341 | 2.2560 | 2.2578 | 2.7526 | 2.8640 | 3.6881 |
| (0.125, 0.25, 0.5) | 2.1851 | 2.2506 | 2.2530 | 3.0574 | 3.1969 | 3.6293 |
| (0.125, −0.25, 0.5) | 2.1851 | 2.2507 | 2.2529 | 3.0574 | 3.1968 | 3.6293 |
| (0.062, 0, 0) | 2.2336 | 2.2507 | 2.2528 | 2.6240 | 3.1834 | 3.4678 |
| (0.062, 0.125, 0.5) | 2.2352 | 2.2416 | 2.2526 | 2.8295 | 2.9611 | 3.7030 |
| (0.062, −0.125, 0.5) | 2.2352 | 2.2416 | 2.2526 | 2.8295 | 2.9610 | 3.7030 |
| (0.062, 0.062, 0.125) | 2.2335 | 2.2493 | 2.2526 | 2.6492 | 3.1616 | 3.5053 |
| (0.062, 0, 0.125) | 2.2339 | 2.2505 | 2.2525 | 2.6392 | 3.1417 | 3.5067 |
| (0.062, 0, −0.125) | 2.2339 | 2.2505 | 2.2525 | 2.6392 | 3.1417 | 3.5067 |
| (0.062, −0.062, −0.125) | 2.2335 | 2.2493 | 2.2525 | 2.6492 | 3.1616 | 3.5053 |
| (0.062, 0.125, −0.25) | 2.2314 | 2.2455 | 2.2524 | 2.7584 | 3.0603 | 3.6582 |
| (0.062, −0.125, 0.25) | 2.2314 | 2.2455 | 2.2523 | 2.7583 | 3.0603 | 3.6581 |
| (0.062, 0.062, 0) | 2.2328 | 2.2503 | 2.2523 | 2.6404 | 3.1882 | 3.4822 |
| (0.062, −0.062, 0) | 2.2328 | 2.2503 | 2.2522 | 2.6404 | 3.1882 | 3.4822 |
| (0.062, 0.125, 0.25) | 2.2333 | 2.2451 | 2.2521 | 2.7203 | 3.1219 | 3.5915 |
| (0.062, −0.125, −0.25) | 2.2333 | 2.2451 | 2.2521 | 2.7204 | 3.1219 | 3.5915 |
| (0.062, 0, 0.25) | 2.2345 | 2.2501 | 2.2518 | 2.6821 | 3.0547 | 3.5852 |
| (0.062, 0, −0.25) | 2.2345 | 2.2502 | 2.2518 | 2.6822 | 3.0546 | 3.5852 |
| (0.062, 0.125, 0) | 2.2305 | 2.2487 | 2.2511 | 2.6867 | 3.2034 | 3.5236 |
| (0.062, −0.125, 0) | 2.2305 | 2.2487 | 2.2511 | 2.6867 | 3.2034 | 3.5236 |
| (0.062, 0, 0.5) | 2.2355 | 2.2497 | 2.2506 | 2.7904 | 2.9046 | 3.7051 |
| (0.062, 0.25, −0.25) | 2.2234 | 2.2387 | 2.2506 | 2.9109 | 3.1440 | 3.6029 |
| (0.062, −0.25, 0.25) | 2.2234 | 2.2387 | 2.2505 | 2.9109 | 3.1440 | 3.6029 |
| (0.25, 0.25, 0.5) | 2.1401 | 2.2411 | 2.2488 | 3.3442 | 3.4810 | 3.6899 |
| (0.25, −0.25, 0.5) | 2.1400 | 2.2411 | 2.2488 | 3.3442 | 3.4809 | 3.6899 |
| (0.062, 0.25, 0.25) | 2.2256 | 2.2405 | 2.2488 | 2.8584 | 3.2314 | 3.6028 |
| (0.062, −0.25, −0.25) | 2.2257 | 2.2404 | 2.2487 | 2.8585 | 3.2313 | 3.6028 |
| (0.25, 0.25, 0) | 2.1490 | 2.2414 | 2.2483 | 3.3153 | 3.5340 | 3.6900 |
| (0.25, −0.25, 0) | 2.1490 | 2.2414 | 2.2483 | 3.3153 | 3.5339 | 3.6900 |
| (0.062, 0.25, 0) | 2.2226 | 2.2434 | 2.2481 | 2.8427 | 3.2672 | 3.5970 |
| (0.062, −0.25, 0) | 2.2227 | 2.2434 | 2.2480 | 2.8427 | 3.2672 | 3.5970 |
| (0.062, 0.375, 0.25) | 2.2161 | 2.2380 | 2.2448 | 3.0492 | 3.3541 | 3.4595 |
| (0.062, −0.375, −0.25) | 2.2161 | 2.2379 | 2.2448 | 3.0492 | 3.3540 | 3.4595 |
| (0.062, 0.375, 0) | 2.2146 | 2.2398 | 2.2441 | 3.0412 | 3.3685 | 3.4397 |
| (0.062, −0.375, 0) | 2.2146 | 2.2398 | 2.2441 | 3.0412 | 3.3685 | 3.4397 |
| (0.125, 0.5, 0.5) | 2.1846 | 2.2147 | 2.2177 | 3.3513 | 3.3669 | 3.4558 |
| (0.125, 0.5, 0) | 2.1856 | 2.2150 | 2.2173 | 3.3078 | 3.3361 | 3.5087 |
| (0.25, 0.5, 0) | 2.1840 | 2.1955 | 2.2088 | 3.4954 | 3.5281 | 3.6004 |
| (0.25, 0.5, 0.5) | 2.1804 | 2.1982 | 2.2062 | 3.5124 | 3.5334 | 3.5783 |
| (0.375, 0, 0) | 2.0972 | 2.1643 | 2.1951 | 3.5800 | 3.7562 | 3.8462 |
| (0.375, 0, 0.5) | 2.0798 | 2.1817 | 2.1840 | 3.5838 | 3.7446 | 3.8481 |
| (0.375, 0.25, 0) | 2.0960 | 2.1457 | 2.1757 | 3.6123 | 3.7592 | 3.8010 |
| (0.375, −0.25, 0) | 2.0959 | 2.1457 | 2.1757 | 3.6123 | 3.7592 | 3.8010 |
| (0.375, 0.25, 0.5) | 2.0976 | 2.1586 | 2.1683 | 3.6148 | 3.7514 | 3.8008 |
| (0.375, −0.25, 0.5) | 2.0975 | 2.1587 | 2.1683 | 3.6148 | 3.7513 | 3.8008 |
| (0.375, 0.5, 0) | 2.1042 | 2.1255 | 2.1407 | 3.6916 | 3.7089 | 3.7635 |
| (0.5, 0, 0) | 2.0906 | 2.1292 | 2.1310 | 3.8451 | 3.8468 | 4.0023 |
| (0.375, 0.5, 0.5) | 2.1180 | 2.1258 | 2.1309 | 3.6920 | 3.7084 | 3.7607 |
| (0.5, 0, 0.5) | 2.0977 | 2.1265 | 2.1284 | 3.8450 | 3.8468 | 4.0043 |
| (0.5, 0.25, 0.5) | 2.0791 | 2.1168 | 2.1185 | 3.8402 | 3.8420 | 4.0030 |
| (0.5, 0.25, 0) | 2.0816 | 2.1147 | 2.1166 | 3.8419 | 3.8436 | 4.0000 |
| (0.5, 0.5, 0.5) | 2.0526 | 2.1064 | 2.1082 | 3.8370 | 3.8389 | 3.9965 |
| (0.5, 0.5, 0) | 2.0738 | 2.0972 | 2.0993 | 3.8395 | 3.8413 | 4.0019 |

BoltzTraP2 returned 2.2917 eV for the valence band's top and 2.5484 eV for the conduction band's bottom. Their difference is a gap of 0.257 eV, against 0.214 eV in the run that relaxed the cell, which had rVV10 and other settings. A semilocal gap is too narrow, and a hybrid functional widens it by mixing in exact exchange. In separate runs in our DFT code, the dielectric-dependent hybrid of r²SCAN made this state's gap 0.649 eV wider than r²SCAN did, so for transport the two sides were moved that much further apart. That matters only for carriers that heat excites across it, and leaves the masses as they are.

A series can swing between its points, so 28 further k-points beside the edges were calculated and kept out of the fit:

| k | V1 calculated | V1 fitted | C1 calculated | C1 fitted |
| --- | --- | --- | --- | --- |
| (−0.004, 0.011, 0.035) | 2.2734 | 2.2734 | 2.5503 | 2.5502 |
| (0.02, −0.028, 0.026) | 2.2713 | 2.2722 | 2.5618 | 2.5618 |
| (0.012, 0.071, −0.096) | 2.2726 | 2.2730 | 2.5916 | 2.5917 |
| (0.051, −0.057, −0.176) | 2.2559 | 2.2552 | 2.6368 | 2.6367 |
| (−0.004, 0.011, −0.464) | 2.2635 | 2.2631 | 2.7349 | 2.7355 |
| (0.02, −0.028, −0.474) | 2.2607 | 2.2611 | 2.7402 | 2.7413 |
| (0.012, 0.071, 0.404) | 2.2620 | 2.2626 | 2.7063 | 2.7084 |
| (0.051, −0.057, 0.324) | 2.2568 | 2.2562 | 2.7213 | 2.7232 |
| (−0.004, 0.261, 0.035) | 2.2680 | 2.2679 | 2.8039 | 2.8004 |
| (0.02, 0.222, 0.026) | 2.2674 | 2.2653 | 2.7494 | 2.7502 |
| (0.012, 0.321, −0.096) | 2.2676 | 2.2669 | 2.9286 | 2.9301 |
| (0.051, 0.193, −0.176) | 2.2579 | 2.2545 | 2.7896 | 2.7910 |
| (−0.004, 0.261, −0.464) | 2.2688 | 2.2689 | 2.9262 | 2.9213 |
| (0.02, 0.222, −0.474) | 2.2668 | 2.2661 | 2.8810 | 2.8733 |
| (0.012, 0.321, 0.404) | 2.2652 | 2.2640 | 2.9632 | 2.9783 |
| (0.051, 0.193, 0.324) | 2.2535 | 2.2529 | 2.7926 | 2.7982 |
| (0.121, 0.011, 0.035) | 2.2834 | 2.2840 | 2.7913 | 2.7912 |
| (0.145, −0.028, 0.026) | 2.2898 | 2.2890 | 2.8704 | 2.8699 |
| (0.137, 0.071, −0.096) | 2.2860 | 2.2856 | 2.8654 | 2.8655 |
| (0.176, −0.057, −0.176) | 2.2901 | 2.2901 | 2.9974 | 2.9969 |
| (0.121, 0.011, −0.464) | 2.2759 | 2.2751 | 2.9092 | 2.9100 |
| (0.145, −0.028, −0.474) | 2.2834 | 2.2851 | 2.9706 | 2.9657 |
| (0.137, 0.071, 0.404) | 2.2806 | 2.2811 | 2.9400 | 2.9386 |
| (0.176, −0.057, 0.324) | 2.2882 | 2.2886 | 3.0355 | 3.0326 |
| (0.246, 0.011, 0.035) | 2.2721 | 2.2723 | 3.2156 | 3.2161 |
| (0.27, −0.028, 0.026) | 2.2616 | 2.2612 | 3.2905 | 3.2857 |
| (0.262, 0.071, −0.096) | 2.2637 | 2.2636 | 3.2753 | 3.2701 |
| (0.301, −0.057, −0.176) | 2.2414 | 2.2425 | 3.3915 | 3.3783 |

Over all the bands, weighted by how near each level is to its edge, the root mean square miss is 1.9 meV. The series overshoots the calculated edges by 1 meV at most.

### Valleys and band edges

A valley is a minimum of a band's distance from the gap. Minima with a barrier of under 15 meV between them count as one valley, which is placed at a point of symmetry if it holds one, and its depth is that of its lowest point. These lie within 0.3 eV of their edge. Copies are those that symmetry makes, less any that are joined in that way, and more copies or bands hold more carriers at the same energy.

| Carriers | k | Depth (eV) | Copies | Bands |
| --- | --- | --- | --- | --- |
| holes | (0.167, 0, 0) | 0.000 | 2 | 1 |
| holes | (0.181, 0, 0.5) | 0.005 | 2 | 1 |
| holes | (0, 0, 0) | 0.018 | 1 | 1 |
| holes | (0, 0, 0.5) | 0.080 | 1 | 1 |
| holes | (−0.042, 0.028, 0) | 0.116 | 2 | 1 |
| holes | (0.097, 0.5, 0) | 0.122 | 2 | 1 |
| holes | (0.111, 0.417, 0.292) | 0.169 | 2 | 1 |
| holes | (0, 0, 0.5) | 0.190 | 1 | 1 |
| holes | (0, 0, 0) | 0.203 | 1 | 1 |
| holes | (0, 0, 0.5) | 0.244 | 1 | 2 |
| electrons | (0, 0, 0) | 0.000 | 1 | 1 |

The highest valence band is 0.19 eV wide among the calculated points, and the lowest conduction band 1.30 eV.

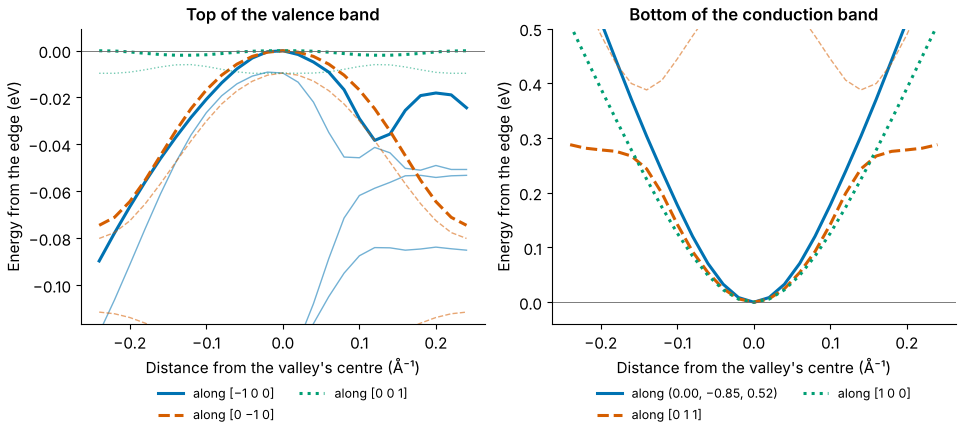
The interpolated bands of Rb2Sr2AsN (S2) near each edge, in r²SCAN, along the three principal axes of that side's conductivity. Thick lines are the band at the edge, and thin ones any of the next three that come into view. The two panels have their own scales.

The band at the holes' edge, in eV from that edge, through k = (0.167, 0, 0):

| Distance (Å⁻¹) | Along [−1 0 0] | Along [0 −1 0] | Along [0 0 1] |
| --- | --- | --- | --- |
| −0.24 | −0.0897 | −0.0745 | −0.0001 |
| −0.22 | −0.0778 | −0.0711 | −0.0002 |
| −0.20 | −0.0666 | −0.0644 | −0.0006 |
| −0.18 | −0.0560 | −0.0553 | −0.0012 |
| −0.16 | −0.0461 | −0.0448 | −0.0017 |
| −0.14 | −0.0370 | −0.0343 | −0.0020 |
| −0.12 | −0.0285 | −0.0248 | −0.0020 |
| −0.10 | −0.0208 | −0.0168 | −0.0018 |
| −0.08 | −0.0138 | −0.0105 | −0.0013 |
| −0.06 | −0.0078 | −0.0058 | −0.0007 |
| −0.04 | −0.0032 | −0.0025 | −0.0003 |
| −0.02 | −0.0005 | −0.0007 | −0.0001 |
| 0.00 | −0.0001 | −0.0001 | −0.0001 |
| 0.02 | −0.0017 | −0.0007 | −0.0001 |
| 0.04 | −0.0049 | −0.0025 | −0.0003 |
| 0.06 | −0.0092 | −0.0058 | −0.0007 |
| 0.08 | −0.0167 | −0.0105 | −0.0013 |
| 0.10 | −0.0290 | −0.0168 | −0.0018 |
| 0.12 | −0.0383 | −0.0248 | −0.0020 |
| 0.14 | −0.0356 | −0.0343 | −0.0020 |
| 0.16 | −0.0255 | −0.0448 | −0.0017 |
| 0.18 | −0.0192 | −0.0553 | −0.0012 |
| 0.20 | −0.0181 | −0.0644 | −0.0006 |
| 0.22 | −0.0189 | −0.0711 | −0.0002 |
| 0.24 | −0.0244 | −0.0745 | −0.0001 |

Its rise is its mean move away from the gap at ±0.04 Å⁻¹, and a parabola has m/mₑ = 3.81 eV Å² × k² over that rise. These masses are the fitted series' at this one point, and the next section's average over all the warm carriers.

| Along | Rise (meV) | Mass (mₑ) |
| --- | --- | --- |
| [−1 0 0] | 3.95 | 1.5 |
| [0 −1 0] | 2.40 | 2.5 |
| [0 0 1] | 0.20 | flat |

The band at the electrons' edge, in eV from that edge, through k = (0, 0, 0):

| Distance (Å⁻¹) | Along (0.00, −0.85, 0.52) | Along [0 1 1] | Along [1 0 0] |
| --- | --- | --- | --- |
| −0.24 | 0.6411 | 0.2879 | 0.5073 |
| −0.22 | 0.5816 | 0.2815 | 0.4488 |
| −0.20 | 0.5137 | 0.2784 | 0.3908 |
| −0.18 | 0.4420 | 0.2757 | 0.3338 |
| −0.16 | 0.3710 | 0.2672 | 0.2783 |
| −0.14 | 0.3034 | 0.2437 | 0.2247 |
| −0.12 | 0.2394 | 0.1990 | 0.1734 |
| −0.10 | 0.1778 | 0.1424 | 0.1262 |
| −0.08 | 0.1204 | 0.0925 | 0.0843 |
| −0.06 | 0.0709 | 0.0543 | 0.0492 |
| −0.04 | 0.0328 | 0.0247 | 0.0226 |
| −0.02 | 0.0085 | 0.0061 | 0.0057 |
| 0.00 | 0.0000 | 0.0000 | 0.0000 |
| 0.02 | 0.0085 | 0.0061 | 0.0057 |
| 0.04 | 0.0328 | 0.0247 | 0.0226 |
| 0.06 | 0.0709 | 0.0543 | 0.0492 |
| 0.08 | 0.1204 | 0.0925 | 0.0843 |
| 0.10 | 0.1778 | 0.1424 | 0.1262 |
| 0.12 | 0.2394 | 0.1990 | 0.1734 |
| 0.14 | 0.3034 | 0.2437 | 0.2247 |
| 0.16 | 0.3710 | 0.2672 | 0.2783 |
| 0.18 | 0.4420 | 0.2757 | 0.3338 |
| 0.20 | 0.5137 | 0.2784 | 0.3908 |
| 0.22 | 0.5816 | 0.2815 | 0.4488 |
| 0.24 | 0.6411 | 0.2879 | 0.5073 |

Its rises and masses are found in the same way.

| Along | Rise (meV) | Mass (mₑ) |
| --- | --- | --- |
| (0.00, −0.85, 0.52) | 32.80 | 0.19 |
| [0 1 1] | 24.70 | 0.25 |
| [1 0 0] | 22.60 | 0.27 |

### Effective masses

The mass that counts for conduction averages over every valley and band that the carriers occupy. With one time τ between collisions, σ = ne²τ/m, so the calculated σ/τ and n give the tensor 1/m without any knowledge of τ.

For holes at 300 K, BoltzTraP2 returned these densities and conductivities, with σ/τ in 10¹⁶ S/(m s):

| Fermi level into the band (eV) | Holes per cm³ | xx | xy | xz | yy | yz | zz |
| --- | --- | --- | --- | --- | --- | --- | --- |
| −0.270 | 1.18×10¹⁶ | 0.0130 | 0.0000 | 0.0000 | 0.0075 | 0.0001 | 0.0004 |
| −0.250 | 2.56×10¹⁶ | 0.0283 | 0.0000 | 0.0000 | 0.0162 | 0.0001 | 0.0009 |
| −0.230 | 5.55×10¹⁶ | 0.0613 | 0.0000 | 0.0000 | 0.0351 | 0.0003 | 0.0019 |
| −0.210 | 1.20×10¹⁷ | 0.1329 | 0.0000 | 0.0000 | 0.0760 | 0.0007 | 0.0041 |
| −0.190 | 2.61×10¹⁷ | 0.2879 | 0.0000 | 0.0000 | 0.1647 | 0.0015 | 0.0088 |
| −0.170 | 5.65×10¹⁷ | 0.6239 | 0.0000 | −0.0001 | 0.3568 | 0.0032 | 0.0190 |
| −0.150 | 1.22×10¹⁸ | 1.3512 | −0.0001 | −0.0002 | 0.7726 | 0.0070 | 0.0412 |
| −0.130 | 2.65×10¹⁸ | 2.9237 | −0.0001 | −0.0004 | 1.6715 | 0.0151 | 0.0891 |
| −0.110 | 5.73×10¹⁸ | 6.3129 | −0.0002 | −0.0008 | 3.6079 | 0.0327 | 0.1922 |
| −0.090 | 1.23×10¹⁹ | 13.5702 | −0.0005 | −0.0016 | 7.7495 | 0.0703 | 0.4121 |
| −0.070 | 2.64×10¹⁹ | 28.8974 | −0.0010 | −0.0035 | 16.4744 | 0.1501 | 0.8735 |
| −0.050 | 5.59×10¹⁹ | 60.3598 | −0.0017 | −0.0073 | 34.2870 | 0.3151 | 1.8063 |

Between those rows, the 1.0×10¹⁷ holes per cm³ of a net doping of 10¹⁷ have this σ/τ, in the same unit:

```
    0.110415    -0.000004    -0.000013
   -0.000004     0.063146     0.000571
   -0.000013     0.000571     0.003367
```

Dividing by ne²/mₑ = 0.2818, also in that unit, gives 1/m in 1/mₑ:

```
    0.39183    -0.00002    -0.00005
   -0.00002     0.22408     0.00202
   -0.00005     0.00202     0.01195
```

Its principal masses are 2.6 along [1 0 0], 4.5 along [0 1 0] and over 30 along [0 0 1]. The conductivity mass of grains side by side is their harmonic mean, 4.78 mₑ. The Fermi level lies 0.215 eV from the edge, inside the gap, where one parabolic band of free electrons would hold 6.18×10¹⁵ per cm³. The density-of-states mass is therefore (1.00×10¹⁷/6.18×10¹⁵)^(2/3) = 6.39 mₑ.

With four different tenths of the k-points left out of the fit, though never the two at the edges, the conductivity mass is 4.801, 4.785, 4.824 and 4.830. Its largest change, 0.052 mₑ, is taken as the error from the sampling.

For electrons at 300 K, BoltzTraP2 returned these densities and conductivities, with σ/τ in 10¹⁶ S/(m s):

| Fermi level into the band (eV) | Electrons per cm³ | xx | xy | xz | yy | yz | zz |
| --- | --- | --- | --- | --- | --- | --- | --- |
| −0.146 | 1.06×10¹⁶ | 0.0994 | 0.0000 | 0.0000 | 0.1355 | −0.0160 | 0.1194 |
| −0.126 | 2.30×10¹⁶ | 0.2151 | −0.0001 | 0.0000 | 0.2932 | −0.0346 | 0.2584 |
| −0.106 | 4.96×10¹⁶ | 0.4647 | −0.0001 | 0.0000 | 0.6335 | −0.0748 | 0.5583 |
| −0.086 | 1.07×10¹⁷ | 1.0003 | −0.0002 | −0.0001 | 1.3638 | −0.1610 | 1.2018 |
| −0.066 | 2.28×10¹⁷ | 2.1368 | −0.0005 | −0.0001 | 2.9137 | −0.3434 | 2.5668 |
| −0.046 | 4.81×10¹⁷ | 4.4934 | −0.0010 | −0.0002 | 6.1287 | −0.7204 | 5.3963 |
| −0.026 | 9.86×10¹⁷ | 9.1725 | −0.0020 | −0.0005 | 12.5172 | −1.4631 | 11.0093 |
| −0.006 | 1.93×10¹⁸ | 17.8072 | −0.0036 | −0.0011 | 24.3262 | −2.8135 | 21.3486 |
| +0.014 | 3.52×10¹⁸ | 32.1777 | −0.0058 | −0.0029 | 44.0446 | −5.0012 | 38.4980 |
| +0.034 | 5.94×10¹⁸ | 53.4590 | −0.0083 | −0.0070 | 73.3978 | −8.0957 | 63.7574 |
| +0.054 | 9.28×10¹⁸ | 81.8123 | −0.0105 | −0.0142 | 112.7500 | −11.9168 | 97.1567 |
| +0.074 | 1.35×10¹⁹ | 116.6670 | −0.0107 | −0.0237 | 161.3770 | −16.0711 | 137.7620 |
| +0.094 | 1.87×10¹⁹ | 157.2030 | −0.0104 | −0.0345 | 218.0020 | −20.0526 | 183.9760 |
| +0.114 | 2.48×10¹⁹ | 202.6340 | −0.0122 | −0.0450 | 281.1420 | −23.3459 | 233.2400 |
| +0.134 | 3.17×10¹⁹ | 252.2720 | −0.0108 | −0.0502 | 349.4280 | −25.5432 | 281.5340 |
| +0.154 | 3.96×10¹⁹ | 305.4670 | 0.0011 | −0.0503 | 421.8580 | −26.4408 | 323.4200 |

Between those rows, the 1.0×10¹⁷ electrons per cm³ of a net doping of 10¹⁷ have this σ/τ, in the same unit:

```
    0.9361    -0.0002     0.0000
   -0.0002     1.2763    -0.1506
    0.0000    -0.1506     1.1247
```

Dividing by ne²/mₑ = 0.2818, also in that unit, gives 1/m in 1/mₑ:

```
    3.322    -0.001     0.000
   -0.001     4.529    -0.535
    0.000    -0.535     3.991
```

Its principal masses are 0.21 along (0.00, 0.85, −0.52), 0.27 along [0 1 1] and 0.30 along [1 0 0]. The conductivity mass of grains side by side is their harmonic mean, 0.253 mₑ. The Fermi level lies 0.087 eV from the edge, inside the gap, where one parabolic band of free electrons would hold 8.43×10¹⁷ per cm³. The density-of-states mass is therefore (1.00×10¹⁷/8.43×10¹⁷)^(2/3) = 0.241 mₑ.

With four different tenths of the k-points left out of the fit, though never the two at the edges, the conductivity mass is 0.2534, 0.2530, 0.2549 and 0.2537. Its largest change, 0.0015 mₑ, is taken as the error from the sampling. BoltzTraP2's four fits and sums, for both carriers, took 30 s on 4 CPUs (Intel Xeon).

Hotter carriers reach further from the edge, where a band is no longer a parabola and other valleys begin:

| Carriers | T (K) | Lightest | Middle | Heaviest | Conductivity mass | Density-of-states mass |
| --- | --- | --- | --- | --- | --- | --- |
| holes | 300 | 2.55 | 4.46 | over 30 | 4.78 | 6.39 |
| holes | 600 | 3.83 | 9.08 | over 30 | 7.93 | 6.16 |
| holes | 900 | 5.24 | 15.4 | over 30 | 11.5 | 6.07 |
| electrons | 300 | 0.206 | 0.273 | 0.301 | 0.253 | 0.241 |
| electrons | 600 | 0.238 | 0.321 | 0.339 | 0.292 | 0.257 |
| electrons | 900 | 0.270 | 0.382 | 0.405 | 0.341 | 0.273 |

### The undoped crystal

A band holds carriers as N = 2(m kT/2πħ²)^(3/2) levels at its edge would, with m the density-of-states mass above. Heat then excites nᵢ = √(N_c N_v) exp(−E_g/2kT) of each kind. The gap is 0.257 + 0.649 = 0.906 eV, with the correction from the dielectric-dependent hybrid of r²SCAN, and is kept at its value for atoms at rest. Hybrids differ in how much exact exchange they mix in, and so in the gap. In the calculation of this polymorph's optics, HSE06 widens it by 0.569 − 0.215 = 0.354 eV. That would multiply nᵢ at 300 K by exp((0.649 − 0.354) eV/2kT), which is about 300, and shows how uncertain nᵢ is.

| T (K) | N_c (per cm³) | N_v (per cm³) | E_g/2kT | nᵢ (per cm³) | Fermi level above the valence top (eV) |
| --- | --- | --- | --- | --- | --- |
| 300 | 2.98×10¹⁸ | 4.06×10²⁰ | 17.52 | 8.58×10¹¹ | 0.516 |
| 600 | 9.26×10¹⁸ | 1.09×10²¹ | 8.76 | 1.58×10¹⁶ | 0.576 |
| 900 | 1.86×10¹⁹ | 1.95×10²¹ | 5.84 | 5.54×10¹⁷ | 0.633 |

### The Hall effect

With one kind of carrier alone, a Hall measurement gives n/r in place of the carriers' density n. With one time between collisions, the factor r is 1 for a single parabolic band, and departs from it where bands are warped or where light and heavy carriers conduct together. The sums were taken on a mesh of 99×45×21. For each carrier, S is the sum of v²(−∂f/∂E) along an axis, in 1/mₑ, and A is that of the slopes times the band's curvature in the plane of two axes, in 1/mₑ². For a field along axis 3, r₃ = A₁₂/(S₁S₂), and likewise for the others. None is given where the carriers would have to move along an axis with a mass over 3, since they would hop. A time that changes with energy would raise r. The fit and these sums took 29 s on 16 CPUs (Intel Xeon @ 2.80GHz).

For electrons, axes 1, 2 and 3 lie along (0.00, −0.85, 0.52), [0 1 1] and [1 0 0].

| T (K) | Per cm³ | S₁ | S₂ | S₃ | A₂₃ | A₁₃ | A₁₂ | r₁ | r₂ | r₃ |
| --- | --- | --- | --- | --- | --- | --- | --- | --- | --- | --- |
| 300 | 10¹⁷ | 4.859 | 3.665 | 3.321 | 12.24 | 16.24 | 17.91 | 1.01 | 1.01 | 1.01 |
| 300 | 10¹⁹ | 4.534 | 3.460 | 3.115 | 10.84 | 14.22 | 15.78 | 1.01 | 1.01 | 1.01 |
| 300 | 10²⁰ | 2.658 | 1.693 | 2.250 | 3.996 | 6.091 | 4.107 | 1.05 | 1.02 | 1.07 |
| 600 | 10¹⁷ | 4.164 | 3.148 | 2.946 | 9.581 | 12.62 | 13.58 | 1.03 | 1.03 | 1.04 |
| 600 | 10¹⁹ | 3.937 | 2.975 | 2.827 | 8.733 | 11.47 | 12.19 | 1.04 | 1.03 | 1.05 |
| 600 | 10²⁰ | 2.680 | 1.747 | 2.177 | 4.107 | 6.039 | 4.491 | 1.08 | 1.04 | 1.09 |
| 900 | 10¹⁷ | 3.566 | 2.621 | 2.623 | 7.409 | 9.894 | 10.02 | 1.08 | 1.06 | 1.09 |
| 900 | 10¹⁹ | 3.417 | 2.492 | 2.545 | 6.868 | 9.210 | 9.129 | 1.08 | 1.06 | 1.10 |
| 900 | 10²⁰ | 2.595 | 1.709 | 2.064 | 3.920 | 5.660 | 4.400 | 1.11 | 1.06 | 1.11 |

### Limits

A mass's error bar is its largest change when a tenth of the k-points is left out of the fit. That covers the sampling alone, and not the functional or the model. Two of the holes' bands meet within 0.1 eV of the edge. The series rounds such a crossing, which can move the mass by more than its error bar. Spin–orbit coupling is left out of S2, though heavy elements make up much of a band edge in the run that relaxed the cell, so that side's mass is uncertain. No Boltzmann mobility is given. The least direct gap is under 0.5 eV in the r²SCAN+rVV10 run that relaxed the cell, so the lightest mass is probably too small. Whether the crystal can be doped is a question for its defects.

## Thermoelectric transport in Rb2Sr2AsN (S2)

The bands are VASP's, in r²SCAN, with a Hubbard U where the polymorph has one.

The values are those of state S2, which stands for the polymorph. The bands, and any rates of scattering, are those of the calculation of the carriers.

### From the bands alone

The Seebeck coefficient S is the mean entropy that a carrier takes with it, over its charge. It depends on how the time between collisions changes with energy, and not on its size, so with few carriers, all of one kind, the bands nearly settle it. Rigid bands are filled to each doping. Two simple models show how much it hangs on the scattering: one time for all carriers, and a rate in proportion to the density of states, as sound waves give. σ/τ is the conductivity for each second of that one time. A mean S is tr(σS)/tr σ, in which each direction counts by its conductivity, so off-diagonal terms can put it outside the three entries shown. The second model's rate can turn the sign of S, which is that model's doing and no prediction. Where heat excites about as many carriers as the doping gives, electrons and holes cancel in S, which then hangs on the gap and on the ratio of their times.

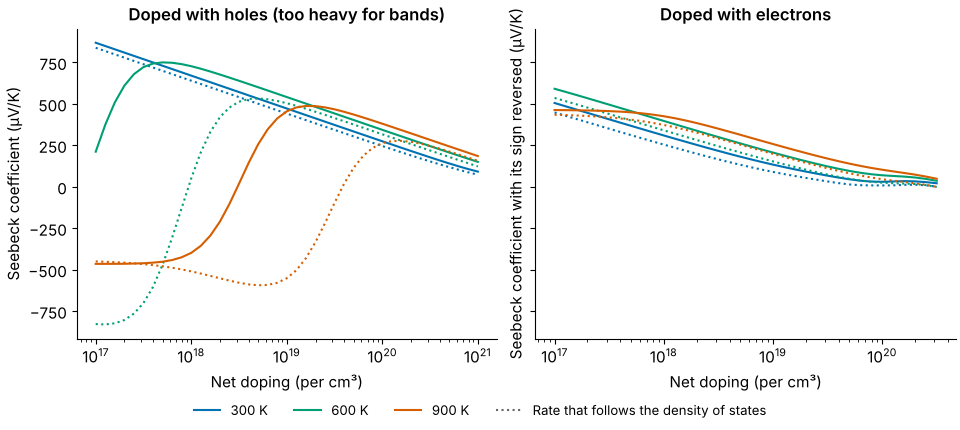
The Seebeck coefficient of Rb2Sr2AsN (S2) from its bands alone, for grains side by side. Solid lines give every carrier the same time between collisions, and dotted ones a rate of scattering in proportion to the density of states. Where the carriers are too heavy for bands, the values are only formal.

With holes, which are too heavy for band transport, so that these are formal values, BoltzTraP2's sums give the following, with S in μV/K:

| T (K) | Net doping per cm³ | Fermi level into the band (eV) | S xx | S yy | S zz | Mean S | Mean S in the second model | σ/τ (S/(m s)) |
| --- | --- | --- | --- | --- | --- | --- | --- | --- |
| 300 | 10¹⁷ | −0.215 | +879 | +854 | +843 | +869 | +838 | 5.90×10¹⁴ |
| 300 | 3×10¹⁷ | −0.186 | +784 | +759 | +748 | +774 | +744 | 1.77×10¹⁵ |
| 300 | 10¹⁸ | −0.155 | +680 | +655 | +644 | +671 | +640 | 5.90×10¹⁵ |
| 300 | 3×10¹⁸ | −0.127 | +586 | +560 | +550 | +576 | +545 | 1.77×10¹⁶ |
| 300 | 10¹⁹ | −0.096 | +482 | +457 | +446 | +472 | +442 | 5.87×10¹⁶ |
| 300 | 3×10¹⁹ | −0.067 | +388 | +362 | +351 | +378 | +348 | 1.75×10¹⁷ |
| 300 | 10²⁰ | −0.034 | +285 | +257 | +248 | +275 | +246 | 5.64×10¹⁷ |
| 300 | 3×10²⁰ | −0.001 | +195 | +161 | +155 | +182 | +157 | 1.55×10¹⁸ |
| 300 | 10²¹ | +0.047 | +110 | +53 | +78 | +92 | +73 | 3.92×10¹⁸ |
| 600 | 10¹⁷ | −0.479 | +555 | +56 | −751 | +212 | −828 | 5.98×10¹⁴ |
| 600 | 3×10¹⁷ | −0.423 | +800 | +641 | −206 | +713 | −716 | 1.15×10¹⁵ |
| 600 | 10¹⁸ | −0.361 | +748 | +690 | +554 | +727 | +51 | 3.58×10¹⁵ |
| 600 | 3×10¹⁸ | −0.305 | +658 | +611 | +636 | +644 | +507 | 1.07×10¹⁶ |
| 600 | 10¹⁹ | −0.242 | +555 | +509 | +555 | +541 | +504 | 3.55×10¹⁶ |
| 600 | 3×10¹⁹ | −0.185 | +460 | +414 | +463 | +447 | +419 | 1.06×10¹⁷ |
| 600 | 10²⁰ | −0.121 | +357 | +310 | +362 | +344 | +317 | 3.47×10¹⁷ |
| 600 | 3×10²⁰ | −0.061 | +264 | +215 | +272 | +250 | +223 | 9.97×10¹⁷ |
| 600 | 10²¹ | +0.014 | +164 | +110 | +189 | +150 | +123 | 2.88×10¹⁸ |
| 900 | 10¹⁷ | −0.627 | −410 | −495 | −482 | −465 | −450 | 4.31×10¹⁶ |
| 900 | 3×10¹⁷ | −0.613 | −384 | −499 | −496 | −461 | −465 | 3.67×10¹⁶ |
| 900 | 10¹⁸ | −0.570 | −216 | −475 | −533 | −398 | −510 | 2.34×10¹⁶ |
| 900 | 3×10¹⁸ | −0.500 | +280 | −193 | −541 | −10 | −576 | 1.58×10¹⁶ |
| 900 | 10¹⁹ | −0.408 | +536 | +353 | −175 | +455 | −551 | 2.71×10¹⁶ |
| 900 | 3×10¹⁹ | −0.323 | +490 | +426 | +342 | +470 | −124 | 7.41×10¹⁶ |
| 900 | 10²⁰ | −0.229 | +392 | +345 | +409 | +381 | +263 | 2.42×10¹⁷ |
| 900 | 3×10²⁰ | −0.141 | +298 | +252 | +334 | +288 | +250 | 7.03×10¹⁷ |
| 900 | 10²¹ | −0.037 | +195 | +148 | +241 | +186 | +157 | 2.11×10¹⁸ |

With four different tenths of the k-points left out of the fit, the mean S at 300 K and 10¹⁹ holes per cm³ is +472.9, +471.4, +471.4 and +471.8.

With electrons, BoltzTraP2's sums give the following, with S in μV/K:

| T (K) | Net doping per cm³ | Fermi level into the band (eV) | S xx | S yy | S zz | Mean S | Mean S in the second model | σ/τ (S/(m s)) |
| --- | --- | --- | --- | --- | --- | --- | --- | --- |
| 300 | 10¹⁷ | −0.087 | −506 | −508 | −503 | −506 | −448 | 1.11×10¹⁶ |
| 300 | 3×10¹⁷ | −0.058 | −412 | −414 | −409 | −411 | −355 | 3.33×10¹⁶ |
| 300 | 10¹⁸ | −0.025 | −310 | −312 | −307 | −310 | −255 | 1.11×10¹⁷ |
| 300 | 3×10¹⁸ | +0.009 | −221 | −223 | −218 | −221 | −169 | 3.27×10¹⁷ |
| 300 | 10¹⁹ | +0.058 | −135 | −137 | −130 | −134 | −90 | 1.04×10¹⁸ |
| 300 | 3×10¹⁹ | +0.130 | −76 | −76 | −58 | −70 | −35 | 2.81×10¹⁸ |
| 300 | 10²⁰ | +0.266 | −35 | −39 | 0 | −30 | −8 | 6.20×10¹⁸ |
| 300 | 3×10²⁰ | +0.484 | −21 | −22 | −30 | −23 | −3 | 1.58×10¹⁹ |
| 600 | 10¹⁷ | −0.233 | −595 | −600 | −578 | −591 | −536 | 9.88×10¹⁵ |
| 600 | 3×10¹⁷ | −0.177 | −506 | −508 | −485 | −500 | −443 | 2.90×10¹⁶ |
| 600 | 10¹⁸ | −0.113 | −404 | −406 | −382 | −397 | −341 | 9.59×10¹⁶ |
| 600 | 3×10¹⁸ | −0.053 | −311 | −313 | −288 | −304 | −249 | 2.85×10¹⁷ |
| 600 | 10¹⁹ | +0.021 | −214 | −216 | −188 | −207 | −153 | 9.15×10¹⁷ |
| 600 | 3×10¹⁹ | +0.108 | −136 | −139 | −100 | −127 | −77 | 2.48×10¹⁸ |
| 600 | 10²⁰ | +0.255 | −73 | −79 | −44 | −70 | −25 | 6.20×10¹⁸ |
| 600 | 3×10²⁰ | +0.474 | −41 | −36 | −44 | −39 | −2 | 1.49×10¹⁹ |
| 900 | 10¹⁷ | −0.265 | −426 | −488 | −468 | −463 | −435 | 5.11×10¹⁶ |
| 900 | 3×10¹⁷ | −0.251 | −433 | −478 | −453 | −457 | −420 | 6.05×10¹⁶ |
| 900 | 10¹⁸ | −0.208 | −423 | −441 | −408 | −426 | −373 | 1.03×10¹⁷ |
| 900 | 3×10¹⁸ | −0.135 | −361 | −367 | −330 | −355 | −296 | 2.53×10¹⁷ |
| 900 | 10¹⁹ | −0.035 | −267 | −270 | −231 | −258 | −199 | 7.96×10¹⁷ |
| 900 | 3×10¹⁹ | +0.073 | −183 | −186 | −144 | −174 | −115 | 2.20×10¹⁸ |
| 900 | 10²⁰ | +0.234 | −107 | −110 | −82 | −103 | −46 | 5.98×10¹⁸ |
| 900 | 3×10²⁰ | +0.457 | −60 | −47 | −49 | −52 | −3 | 1.37×10¹⁹ |

With four different tenths of the k-points left out of the fit, the mean S at 300 K and 10¹⁹ electrons per cm³ is −133.9, −133.7, −134.7 and −134.1.

### Limits

The error bar on a Seebeck coefficient from the bands alone is its largest change when a tenth of the k-points is left out of the fit. That covers the sampling alone, and not the functional or the model. Two of the holes' bands meet within 0.1 eV of the edge. The series rounds such a crossing, which can move the mass by more than its error bar. Spin–orbit coupling is left out of S2, though heavy elements make up much of a band edge in the run that relaxed the cell, so that side's mass is uncertain. No power factor is given. The least direct gap is under 0.5 eV in the r²SCAN+rVV10 run that relaxed the cell, so the lightest mass is probably too small. The holes are so heavy that they may hop, and the Seebeck coefficient of a band then doesn't apply. The bands are taken as rigid, and as they are at 0 K. Whether the crystal can be doped so far, or survives these temperatures, isn't decided here.
